# Simulated properties of Zr2Ti2Mn3Fe2Sn3F44, polymorph F1 (part 4 of 5)

The nominal charges in Zr2Ti2Mn3Fe2Sn3F44 are Zr +4, Ti +4, Mn +4, Fe +2, Sn +4 and F -1. A structure search gave the polymorphs and their orderings their names. “The learned potential” is the interatomic potential of that search. PET-MAD and PET-OMat are open learned potentials, and are named wherever they're used. Our DFT code, like VASP, is a plane-wave DFT code. These logs supplement a report on the compound, whose other calculations supply the inputs that aren't derived here.

## Valence photoemission of Zr2Ti2Mn3Fe2Sn3F44, polymorph F1

An X-ray ejects a valence electron from close to a nucleus, where its orbital is much as in the free atom. So the spectrum is the density of filled states, with each element's s, p, d and f parts weighted by that atomic shell's cross-section: I(E) = Σ (σ/s) × D(E), with s the share that is explained below. The weights fall at different rates as the photons harden, so two photon energies tell the orbitals apart.

The states are from r²SCAN, at a cutoff of 500 eV, on the structure that r²SCAN+rVV10 relaxed, and are repeated in LAK, a meta-GGA of another design, for an error bar. Their energies are Kohn–Sham levels, which put localised bands at too small a binding energy. Spin–orbit splitting, satellites, lifetimes and the angle of emission are left out. Spectra are broadened to 0.6 eV at half height.

A cross-section is for a whole electron, while D(E) counts only the part of each state that lies inside the atoms' spheres. So each cross-section is divided by the share of the free atom's orbital that lies inside the same sphere. That is rough where the share is small, as for a cation's empty outer shells.

Nothing bound by more than 34 eV is shown.

Orderings of polymorph F1: F1-6, P1, 56 atoms, standing for orderings with 79% of the polymorph's weight at 300 K; F1-1, P1, 56 atoms, standing for orderings with 21% of the polymorph's weight at 300 K. Taken as metals: Zr2Ti2Mn3Fe2Sn3F44.

Spins in F1-6 are parallel (ferromagnetic), as relaxed, which need not be the lowest order; in F1-1 are collinear and opposed, the lowest order found in this cell; in FeF3 are parallel (ferromagnetic), as relaxed, which need not be the lowest order; in MnF3 are parallel (ferromagnetic), as relaxed, which need not be the lowest order; in MnF4 are parallel (ferromagnetic), as relaxed, which need not be the lowest order. The atoms of F1-1 stay where they were relaxed with parallel spins, and ± leaves out relaxing them again. No phase here has a Hubbard U.

For reference, SnF4, TiF4, ZrF4, FeF3, MnF3 and MnF4 are relaxed in the same way and put through the same calculation. They made up the lowest mixture of competing phases at 0 K in the learned potential of the structure search. DFT may favour another mixture, so a sample that split could hold other phases, with other spectra.

The cross-sections are calculated for free atoms in their ground configurations, in the Hartree–Fock–Slater model, without relativity. For each electron of a shell l they are σ = (4π²αω/3)[l R(l − 1)² + (l + 1) R(l + 1)²]/(2l + 1), with R the radial dipole integral to the continuum. Each orbital is given the cross-section of the element's outermost shell of that kind. Where the filled s or p shell beneath is in the valence too, states within 6 eV of that deep band's peak are given the deep shell's cross-section instead. A d or f part with no such shell in the valence is mostly the neighbours' tails, and gets no weight.

| Shell | Level in the free atom (eV) | Barns per electron at 1.5 keV | Barns per electron at 6 keV | Radius set for the sphere (Å) | Share inside it |
| --- | --- | --- | --- | --- | --- |
| F 2s | -35.9 | 1400 | 29.8 | 0.85 | 0.908 |
| F 2p | -17.0 | 126 | 0.679 | 0.85 | 0.846 |
| Ti 4s | -6.2 | 237 | 10.4 | 1.45 | 0.315 |
| Ti 4p | -3.4 | 58.3 | 0.831 | 1.45 | 0.104 |
| Ti 3d | -8.6 | 90.9 | 0.285 | 1.45 | 0.938 |
| Mn 4s | -7.2 | 308 | 14.9 | 1.39 | 0.402 |
| Mn 4p | -3.6 | 81 | 1.36 | 1.39 | 0.135 |
| Mn 3d | -12.1 | 278 | 1.03 | 1.39 | 0.973 |
| Fe 4s | -7.4 | 330 | 16.4 | 1.32 | 0.387 |
| Fe 4p | -3.6 | 87.4 | 1.55 | 1.32 | 0.124 |
| Fe 3d | -13.1 | 379 | 1.48 | 1.32 | 0.974 |
| Zr 5p | -3.2 | 102 | 3.34 | 1.45 | 0.0668 |
| Zr 4p | -37.1 | 2290 | 75.9 | 1.45 | 0.988 |
| Zr 4d | -7.0 | 586 | 4.87 | 1.45 | 0.821 |
| Sn 5s | -12.5 | 621 | 42.6 | 1.39 | 0.665 |
| Sn 5p | -6.0 | 393 | 17.3 | 1.39 | 0.398 |
| Sn 4d | -34.4 | 3640 | 48 | 1.39 | 0.995 |
| Ti 3p | -44.6 | 1800 | 25.2 | 1.45 | 0.997 |
| Zr 5s | -5.9 | 234 | 14.9 | 1.45 | 0.235 |

### Zr2Ti2Mn3Fe2Sn3F44, polymorph F1, ordering F1-6

In r²SCAN, on a 6×5×3 mesh, the Fermi level is at 1.3729 eV. The settings and the last cycles are below, and then, as a sample of VASP's projections, those of the highest filled band of spin up at the first k-point. The atoms are 44 F, 2 Ti, 3 Mn, 2 Fe, 2 Zr, 3 Sn, in that order.

```
ENCUT = 500
ISMEAR = 0
SIGMA = 0.1
ISPIN = 2
METAGGA = R2SCAN
LORBIT = 1
RWIGS = 0.85 1.45 1.39 1.32 1.45 1.39

       N       E                     dE             d eps       ncg     rms          rms(c)
DAV:  20    -0.541778777092E+03   -0.11367E-03   -0.56587E-04 81045   0.353E-01    0.730E-02
DAV:  21    -0.541778766766E+03    0.10326E-04   -0.37657E-04 69465   0.159E-01
   1 F= -.54177877E+03 E0= -.54175932E+03  d E =-.388894E-01  mag=    20.9998

band   248 # energy    1.19446550 # occ.  0.99420071
ion      s     py     pz     px    dxy    dyz    dz2    dxz  x2-y2  fy3x2   fxyz   fyz2    fz3   fxz2   fzx2    fx3    tot
    1  0.000  0.000  0.000  0.000  0.000  0.000  0.000  0.000  0.000  0.000  0.000  0.000  0.000  0.000  0.000  0.000  0.000
    2  0.000  0.002  0.004  0.000  0.000  0.000  0.000  0.000  0.000  0.000  0.000  0.000  0.000  0.000  0.000  0.000  0.006
    3  0.000  0.000  0.000  0.000  0.000  0.000  0.000  0.000  0.000  0.000  0.000  0.000  0.000  0.000  0.000  0.000  0.000
    4  0.003  0.000  0.002  0.016  0.000  0.000  0.000  0.000  0.001  0.000  0.000  0.000  0.000  0.000  0.000  0.000  0.021
    5  0.000  0.000  0.000  0.000  0.000  0.000  0.000  0.000  0.000  0.000  0.000  0.000  0.000  0.000  0.000  0.000  0.000
    6  0.000  0.000  0.000  0.000  0.000  0.000  0.000  0.000  0.000  0.000  0.000  0.000  0.000  0.000  0.000  0.000  0.000
    7  0.000  0.000  0.000  0.000  0.000  0.000  0.000  0.000  0.000  0.000  0.000  0.000  0.000  0.000  0.000  0.000  0.000
    8  0.000  0.000  0.000  0.000  0.000  0.000  0.000  0.000  0.000  0.000  0.000  0.000  0.000  0.000  0.000  0.000  0.000
    9  0.000  0.000  0.000  0.000  0.000  0.000  0.000  0.000  0.000  0.000  0.000  0.000  0.000  0.000  0.000  0.000  0.000
   10  0.000  0.000  0.000  0.000  0.000  0.000  0.000  0.000  0.000  0.000  0.000  0.000  0.000  0.000  0.000  0.000  0.000
   11  0.000  0.000  0.000  0.000  0.000  0.000  0.000  0.000  0.000  0.000  0.000  0.000  0.000  0.000  0.000  0.000  0.000
   12  0.000  0.000  0.000  0.000  0.000  0.000  0.000  0.000  0.000  0.000  0.000  0.000  0.000  0.000  0.000  0.000  0.000
   13  0.000  0.000  0.001  0.000  0.000  0.000  0.000  0.000  0.000  0.000  0.000  0.000  0.000  0.000  0.000  0.000  0.002
   14  0.000  0.000  0.000  0.000  0.000  0.000  0.000  0.000  0.000  0.000  0.000  0.000  0.000  0.000  0.000  0.000  0.000
   15  0.003  0.000  0.000  0.018  0.000  0.000  0.000  0.000  0.001  0.000  0.000  0.000  0.000  0.000  0.000  0.000  0.022
   16  0.000  0.000  0.000  0.000  0.000  0.000  0.000  0.000  0.000  0.000  0.000  0.000  0.000  0.000  0.000  0.000  0.000
   17  0.001  0.011  0.000  0.000  0.000  0.000  0.000  0.000  0.000  0.000  0.000  0.000  0.000  0.000  0.000  0.000  0.012
   18  0.000  0.000  0.000  0.000  0.000  0.000  0.000  0.000  0.000  0.000  0.000  0.000  0.000  0.000  0.000  0.000  0.000
   19  0.000  0.000  0.000  0.000  0.000  0.000  0.000  0.000  0.000  0.000  0.000  0.000  0.000  0.000  0.000  0.000  0.000
   20  0.000  0.000  0.000  0.000  0.000  0.000  0.000  0.000  0.000  0.000  0.000  0.000  0.000  0.000  0.000  0.000  0.000
   21  0.000  0.000  0.000  0.000  0.000  0.000  0.000  0.000  0.000  0.000  0.000  0.000  0.000  0.000  0.000  0.000  0.000
   22  0.000  0.000  0.000  0.000  0.000  0.000  0.000  0.000  0.000  0.000  0.000  0.000  0.000  0.000  0.000  0.000  0.000
   23  0.000  0.000  0.000  0.000  0.000  0.000  0.000  0.000  0.000  0.000  0.000  0.000  0.000  0.000  0.000  0.000  0.000
   24  0.000  0.000  0.001  0.000  0.000  0.000  0.000  0.000  0.000  0.000  0.000  0.000  0.000  0.000  0.000  0.000  0.002
   25  0.000  0.000  0.000  0.000  0.000  0.000  0.000  0.000  0.000  0.000  0.000  0.000  0.000  0.000  0.000  0.000  0.000
   26  0.003  0.000  0.000  0.017  0.000  0.000  0.000  0.000  0.001  0.000  0.000  0.000  0.000  0.000  0.000  0.000  0.021
   27  0.000  0.000  0.000  0.000  0.000  0.000  0.000  0.000  0.000  0.000  0.000  0.000  0.000  0.000  0.000  0.000  0.000
   28  0.000  0.083  0.000  0.000  0.000  0.000  0.000  0.000  0.000  0.000  0.000  0.000  0.000  0.000  0.000  0.000  0.083
   29  0.000  0.000  0.000  0.000  0.000  0.000  0.000  0.000  0.000  0.000  0.000  0.000  0.000  0.000  0.000  0.000  0.000
   30  0.000  0.000  0.000  0.000  0.000  0.000  0.000  0.000  0.000  0.000  0.000  0.000  0.000  0.000  0.000  0.000  0.000
   31  0.000  0.000  0.000  0.000  0.000  0.000  0.000  0.000  0.000  0.000  0.000  0.000  0.000  0.000  0.000  0.000  0.000
   32  0.000  0.000  0.000  0.000  0.000  0.000  0.000  0.000  0.000  0.000  0.000  0.000  0.000  0.000  0.000  0.000  0.000
   33  0.000  0.000  0.000  0.000  0.000  0.000  0.000  0.000  0.000  0.000  0.000  0.000  0.000  0.000  0.000  0.000  0.000
   34  0.000  0.000  0.000  0.000  0.000  0.000  0.000  0.000  0.000  0.000  0.000  0.000  0.000  0.000  0.000  0.000  0.000
   35  0.000  0.002  0.003  0.000  0.000  0.000  0.000  0.000  0.000  0.000  0.000  0.000  0.000  0.000  0.000  0.000  0.005
   36  0.000  0.000  0.000  0.000  0.000  0.000  0.000  0.000  0.000  0.000  0.000  0.000  0.000  0.000  0.000  0.000  0.000
   37  0.003  0.000  0.001  0.016  0.000  0.000  0.000  0.000  0.001  0.000  0.000  0.000  0.000  0.000  0.000  0.000  0.022
   38  0.000  0.000  0.000  0.000  0.000  0.000  0.000  0.000  0.000  0.000  0.000  0.000  0.000  0.000  0.000  0.000  0.000
   39  0.001  0.011  0.000  0.000  0.000  0.000  0.000  0.000  0.000  0.000  0.000  0.000  0.000  0.000  0.000  0.000  0.012
   40  0.000  0.000  0.000  0.000  0.000  0.000  0.000  0.000  0.000  0.000  0.000  0.000  0.000  0.000  0.000  0.000  0.000
   41  0.000  0.000  0.000  0.000  0.000  0.000  0.000  0.000  0.000  0.000  0.000  0.000  0.000  0.000  0.000  0.000  0.000
   42  0.000  0.000  0.000  0.000  0.000  0.000  0.000  0.000  0.000  0.000  0.000  0.000  0.000  0.000  0.000  0.000  0.000
   43  0.000  0.000  0.000  0.000  0.000  0.000  0.000  0.000  0.000  0.000  0.000  0.000  0.000  0.000  0.000  0.000  0.000
   44  0.000  0.000  0.000  0.000  0.000  0.000  0.000  0.000  0.000  0.000  0.000  0.000  0.000  0.000  0.000  0.000  0.000
   45  0.007  0.001  0.000  0.000  0.000  0.001  0.007  0.002  0.011  0.000  0.000  0.000  0.000  0.000  0.000  0.000  0.030
   46  0.008  0.001  0.000  0.000  0.000  0.001  0.009  0.001  0.013  0.000  0.000  0.000  0.000  0.000  0.000  0.000  0.034
   47  0.000  0.000  0.000  0.000  0.000  0.000  0.000  0.000  0.000  0.000  0.000  0.000  0.000  0.000  0.000  0.000  0.000
   48  0.004  0.003  0.000  0.000  0.000  0.003  0.011  0.002  0.319  0.000  0.000  0.000  0.000  0.000  0.000  0.000  0.343
   49  0.004  0.002  0.000  0.000  0.000  0.003  0.014  0.001  0.328  0.000  0.000  0.000  0.000  0.000  0.000  0.000  0.355
   50  0.000  0.000  0.000  0.000  0.000  0.000  0.000  0.000  0.000  0.000  0.000  0.000  0.000  0.000  0.000  0.000  0.000
   51  0.000  0.000  0.000  0.000  0.000  0.000  0.000  0.000  0.000  0.000  0.000  0.000  0.000  0.000  0.000  0.000  0.000
   52  0.000  0.000  0.000  0.000  0.000  0.000  0.000  0.000  0.000  0.000  0.000  0.000  0.000  0.000  0.000  0.000  0.000
   53  0.000  0.000  0.000  0.000  0.000  0.000  0.000  0.000  0.000  0.000  0.000  0.000  0.000  0.000  0.000  0.000  0.000
   54  0.000  0.000  0.000  0.000  0.000  0.000  0.000  0.000  0.000  0.000  0.000  0.000  0.000  0.000  0.000  0.000  0.000
   55  0.000  0.000  0.000  0.000  0.000  0.000  0.000  0.000  0.000  0.000  0.000  0.000  0.000  0.000  0.000  0.000  0.000
   56  0.000  0.000  0.000  0.000  0.000  0.000  0.000  0.000  0.000  0.000  0.000  0.000  0.000  0.000  0.000  0.000  0.000
tot    0.037  0.118  0.013  0.068  0.001  0.008  0.042  0.007  0.674  0.001  0.000  0.001  0.001  0.000  0.000  0.000  0.972
```

In LAK, on a 6×5×3 mesh, the Fermi level is at 1.3881 eV. The settings and the last cycles are below, and then, as a sample of VASP's projections, those of the highest filled band of spin up at the first k-point. The atoms are 44 F, 2 Ti, 3 Mn, 2 Fe, 2 Zr, 3 Sn, in that order.

```
ENCUT = 500
ISMEAR = 0
SIGMA = 0.1
ISPIN = 2
METAGGA = LAK
LORBIT = 1
RWIGS = 0.85 1.45 1.39 1.32 1.45 1.39

       N       E                     dE             d eps       ncg     rms          rms(c)
DAV:  23    -0.132057763206E+03    0.13770E-03   -0.19795E-04 56160   0.122E-01    0.224E-02
DAV:  24    -0.132057781492E+03   -0.18286E-04   -0.65892E-05 46980   0.103E-01
   1 F= -.13205778E+03 E0= -.13203817E+03  d E =-.392185E-01  mag=    20.9998

band   248 # energy    1.21667907 # occ.  0.99232276
ion      s     py     pz     px    dxy    dyz    dz2    dxz  x2-y2  fy3x2   fxyz   fyz2    fz3   fxz2   fzx2    fx3    tot
    1  0.000  0.000  0.000  0.000  0.000  0.000  0.000  0.000  0.000  0.000  0.000  0.000  0.000  0.000  0.000  0.000  0.000
    2  0.000  0.002  0.003  0.000  0.000  0.000  0.000  0.000  0.000  0.000  0.000  0.000  0.000  0.000  0.000  0.000  0.005
    3  0.000  0.000  0.000  0.000  0.000  0.000  0.000  0.000  0.000  0.000  0.000  0.000  0.000  0.000  0.000  0.000  0.000
    4  0.003  0.000  0.002  0.015  0.000  0.000  0.000  0.000  0.001  0.000  0.000  0.000  0.000  0.000  0.000  0.000  0.021
    5  0.000  0.000  0.000  0.000  0.000  0.000  0.000  0.000  0.000  0.000  0.000  0.000  0.000  0.000  0.000  0.000  0.000
    6  0.000  0.000  0.000  0.000  0.000  0.000  0.000  0.000  0.000  0.000  0.000  0.000  0.000  0.000  0.000  0.000  0.000
    7  0.000  0.000  0.000  0.000  0.000  0.000  0.000  0.000  0.000  0.000  0.000  0.000  0.000  0.000  0.000  0.000  0.000
    8  0.000  0.000  0.000  0.000  0.000  0.000  0.000  0.000  0.000  0.000  0.000  0.000  0.000  0.000  0.000  0.000  0.000
    9  0.000  0.000  0.000  0.000  0.000  0.000  0.000  0.000  0.000  0.000  0.000  0.000  0.000  0.000  0.000  0.000  0.000
   10  0.000  0.000  0.000  0.000  0.000  0.000  0.000  0.000  0.000  0.000  0.000  0.000  0.000  0.000  0.000  0.000  0.000
   11  0.000  0.000  0.000  0.000  0.000  0.000  0.000  0.000  0.000  0.000  0.000  0.000  0.000  0.000  0.000  0.000  0.000
   12  0.000  0.000  0.000  0.000  0.000  0.000  0.000  0.000  0.000  0.000  0.000  0.000  0.000  0.000  0.000  0.000  0.000
   13  0.000  0.000  0.001  0.000  0.000  0.000  0.000  0.000  0.000  0.000  0.000  0.000  0.000  0.000  0.000  0.000  0.001
   14  0.000  0.000  0.000  0.000  0.000  0.000  0.000  0.000  0.000  0.000  0.000  0.000  0.000  0.000  0.000  0.000  0.000
   15  0.003  0.000  0.000  0.018  0.000  0.000  0.000  0.000  0.001  0.000  0.000  0.000  0.000  0.000  0.000  0.000  0.022
   16  0.000  0.000  0.000  0.000  0.000  0.000  0.000  0.000  0.000  0.000  0.000  0.000  0.000  0.000  0.000  0.000  0.000
   17  0.001  0.012  0.000  0.000  0.000  0.000  0.000  0.000  0.000  0.000  0.000  0.000  0.000  0.000  0.000  0.000  0.012
   18  0.000  0.000  0.000  0.000  0.000  0.000  0.000  0.000  0.000  0.000  0.000  0.000  0.000  0.000  0.000  0.000  0.000
   19  0.000  0.000  0.000  0.000  0.000  0.000  0.000  0.000  0.000  0.000  0.000  0.000  0.000  0.000  0.000  0.000  0.000
   20  0.000  0.000  0.000  0.000  0.000  0.000  0.000  0.000  0.000  0.000  0.000  0.000  0.000  0.000  0.000  0.000  0.000
   21  0.000  0.000  0.000  0.000  0.000  0.000  0.000  0.000  0.000  0.000  0.000  0.000  0.000  0.000  0.000  0.000  0.000
   22  0.000  0.000  0.000  0.000  0.000  0.000  0.000  0.000  0.000  0.000  0.000  0.000  0.000  0.000  0.000  0.000  0.000
   23  0.000  0.000  0.000  0.000  0.000  0.000  0.000  0.000  0.000  0.000  0.000  0.000  0.000  0.000  0.000  0.000  0.000
   24  0.000  0.000  0.001  0.000  0.000  0.000  0.000  0.000  0.000  0.000  0.000  0.000  0.000  0.000  0.000  0.000  0.001
   25  0.000  0.000  0.000  0.000  0.000  0.000  0.000  0.000  0.000  0.000  0.000  0.000  0.000  0.000  0.000  0.000  0.000
   26  0.003  0.000  0.000  0.017  0.000  0.000  0.000  0.000  0.001  0.000  0.000  0.000  0.000  0.000  0.000  0.000  0.021
   27  0.000  0.000  0.000  0.000  0.000  0.000  0.000  0.000  0.000  0.000  0.000  0.000  0.000  0.000  0.000  0.000  0.000
   28  0.000  0.088  0.000  0.000  0.000  0.000  0.000  0.000  0.000  0.000  0.000  0.000  0.000  0.000  0.000  0.000  0.089
   29  0.000  0.000  0.000  0.000  0.000  0.000  0.000  0.000  0.000  0.000  0.000  0.000  0.000  0.000  0.000  0.000  0.000
   30  0.000  0.000  0.000  0.000  0.000  0.000  0.000  0.000  0.000  0.000  0.000  0.000  0.000  0.000  0.000  0.000  0.000
   31  0.000  0.000  0.000  0.000  0.000  0.000  0.000  0.000  0.000  0.000  0.000  0.000  0.000  0.000  0.000  0.000  0.000
   32  0.000  0.000  0.000  0.000  0.000  0.000  0.000  0.000  0.000  0.000  0.000  0.000  0.000  0.000  0.000  0.000  0.000
   33  0.000  0.000  0.000  0.000  0.000  0.000  0.000  0.000  0.000  0.000  0.000  0.000  0.000  0.000  0.000  0.000  0.000
   34  0.000  0.000  0.000  0.000  0.000  0.000  0.000  0.000  0.000  0.000  0.000  0.000  0.000  0.000  0.000  0.000  0.000
   35  0.000  0.002  0.002  0.000  0.000  0.000  0.000  0.000  0.000  0.000  0.000  0.000  0.000  0.000  0.000  0.000  0.005
   36  0.000  0.000  0.000  0.000  0.000  0.000  0.000  0.000  0.000  0.000  0.000  0.000  0.000  0.000  0.000  0.000  0.000
   37  0.003  0.000  0.001  0.016  0.000  0.000  0.000  0.000  0.001  0.000  0.000  0.000  0.000  0.000  0.000  0.000  0.021
   38  0.000  0.000  0.000  0.000  0.000  0.000  0.000  0.000  0.000  0.000  0.000  0.000  0.000  0.000  0.000  0.000  0.000
   39  0.001  0.012  0.000  0.000  0.000  0.000  0.000  0.000  0.000  0.000  0.000  0.000  0.000  0.000  0.000  0.000  0.013
   40  0.000  0.000  0.000  0.000  0.000  0.000  0.000  0.000  0.000  0.000  0.000  0.000  0.000  0.000  0.000  0.000  0.000
   41  0.000  0.000  0.000  0.000  0.000  0.000  0.000  0.000  0.000  0.000  0.000  0.000  0.000  0.000  0.000  0.000  0.000
   42  0.000  0.000  0.000  0.000  0.000  0.000  0.000  0.000  0.000  0.000  0.000  0.000  0.000  0.000  0.000  0.000  0.000
   43  0.000  0.000  0.000  0.000  0.000  0.000  0.000  0.000  0.000  0.000  0.000  0.000  0.000  0.000  0.000  0.000  0.000
   44  0.000  0.000  0.000  0.000  0.000  0.000  0.000  0.000  0.000  0.000  0.000  0.000  0.000  0.000  0.000  0.000  0.000
   45  0.007  0.001  0.000  0.000  0.000  0.001  0.007  0.002  0.010  0.000  0.000  0.000  0.000  0.000  0.000  0.000  0.028
   46  0.007  0.001  0.000  0.000  0.000  0.001  0.009  0.001  0.012  0.000  0.000  0.000  0.000  0.000  0.000  0.000  0.031
   47  0.000  0.000  0.000  0.000  0.000  0.000  0.000  0.000  0.000  0.000  0.000  0.000  0.000  0.000  0.000  0.000  0.000
   48  0.003  0.003  0.000  0.000  0.000  0.003  0.009  0.002  0.321  0.000  0.000  0.001  0.000  0.000  0.000  0.000  0.342
   49  0.004  0.002  0.000  0.000  0.000  0.003  0.011  0.001  0.334  0.000  0.000  0.000  0.000  0.000  0.000  0.000  0.358
   50  0.000  0.000  0.000  0.000  0.000  0.000  0.000  0.000  0.000  0.000  0.000  0.000  0.000  0.000  0.000  0.000  0.000
   51  0.000  0.000  0.000  0.000  0.000  0.000  0.000  0.000  0.000  0.000  0.000  0.000  0.000  0.000  0.000  0.000  0.000
   52  0.000  0.000  0.000  0.000  0.000  0.000  0.000  0.000  0.000  0.000  0.000  0.000  0.000  0.000  0.000  0.000  0.000
   53  0.000  0.000  0.000  0.000  0.000  0.000  0.000  0.000  0.000  0.000  0.000  0.000  0.000  0.000  0.000  0.000  0.000
   54  0.000  0.000  0.000  0.000  0.000  0.000  0.000  0.000  0.000  0.000  0.000  0.000  0.000  0.000  0.000  0.000  0.000
   55  0.000  0.000  0.000  0.000  0.000  0.000  0.000  0.000  0.000  0.000  0.000  0.000  0.000  0.000  0.000  0.000  0.000
   56  0.000  0.000  0.000  0.000  0.000  0.000  0.000  0.000  0.000  0.000  0.000  0.000  0.000  0.000  0.000  0.000  0.000
tot    0.035  0.124  0.011  0.067  0.001  0.008  0.036  0.007  0.679  0.001  0.000  0.001  0.001  0.000  0.000  0.000  0.972
```

The filled states of r²SCAN, per eV and atom, summed from VASP's projections with a Gaussian of standard deviation 0.15 eV, and the two spectra in barns per eV and atom, are below. Rows with next to no filled states are left out.

| Binding energy (eV) | F s | F p | Ti s | Ti p | Ti d | Ti f | Mn s | Mn p | Mn d | Mn f | Fe s | Fe p | Fe d | Zr p | Zr d | Sn s | Sn p | Sn d | At 1.5 keV | At 6 keV |
| --- | --- | --- | --- | --- | --- | --- | --- | --- | --- | --- | --- | --- | --- | --- | --- | --- | --- | --- | --- | --- |
| -0.4 | 0.000 | 0.000 | 0.000 | 0.000 | 0.000 | 0.000 | 0.000 | 0.000 | 0.001 | 0.000 | 0.000 | 0.000 | 0.000 | 0.000 | 0.000 | 0.000 | 0.000 | 0.000 | 1.69 | 0.0151 |
| -0.2 | 0.000 | 0.003 | 0.000 | 0.000 | 0.000 | 0.000 | 0.000 | 0.000 | 0.009 | 0.000 | 0.000 | 0.000 | 0.000 | 0.000 | 0.000 | 0.000 | 0.000 | 0.000 | 4.48 | 0.0393 |
| 0.0 | 0.000 | 0.008 | 0.000 | 0.000 | 0.001 | 0.000 | 0.000 | 0.000 | 0.024 | 0.000 | 0.000 | 0.000 | 0.000 | 0.000 | 0.000 | 0.000 | 0.000 | 0.000 | 6.92 | 0.0587 |
| 0.2 | 0.000 | 0.006 | 0.000 | 0.000 | 0.001 | 0.000 | 0.000 | 0.000 | 0.020 | 0.000 | 0.000 | 0.000 | 0.000 | 0.000 | 0.000 | 0.000 | 0.000 | 0.000 | 6.46 | 0.0526 |
| 0.4 | 0.000 | 0.002 | 0.000 | 0.000 | 0.000 | 0.000 | 0.000 | 0.000 | 0.006 | 0.000 | 0.000 | 0.000 | 0.000 | 0.000 | 0.000 | 0.000 | 0.000 | 0.000 | 4.46 | 0.0341 |
| 0.6 | 0.000 | 0.001 | 0.000 | 0.000 | 0.000 | 0.000 | 0.000 | 0.000 | 0.005 | 0.000 | 0.000 | 0.000 | 0.000 | 0.000 | 0.000 | 0.000 | 0.000 | 0.000 | 4.64 | 0.0325 |
| 0.8 | 0.000 | 0.005 | 0.000 | 0.000 | 0.001 | 0.000 | 0.000 | 0.000 | 0.024 | 0.000 | 0.000 | 0.000 | 0.000 | 0.000 | 0.000 | 0.000 | 0.000 | 0.000 | 7.6 | 0.0504 |
| 1.0 | 0.001 | 0.006 | 0.000 | 0.000 | 0.001 | 0.000 | 0.000 | 0.000 | 0.029 | 0.000 | 0.000 | 0.000 | 0.001 | 0.000 | 0.000 | 0.000 | 0.000 | 0.000 | 11.5 | 0.0711 |
| 1.2 | 0.000 | 0.018 | 0.000 | 0.000 | 0.001 | 0.000 | 0.000 | 0.000 | 0.021 | 0.000 | 0.000 | 0.000 | 0.006 | 0.000 | 0.000 | 0.000 | 0.000 | 0.000 | 18.2 | 0.0999 |
| 1.4 | 0.000 | 0.068 | 0.000 | 0.000 | 0.000 | 0.000 | 0.000 | 0.000 | 0.059 | 0.000 | 0.000 | 0.000 | 0.012 | 0.000 | 0.000 | 0.000 | 0.000 | 0.000 | 27.9 | 0.142 |
| 1.6 | 0.000 | 0.082 | 0.000 | 0.000 | 0.000 | 0.000 | 0.000 | 0.000 | 0.077 | 0.001 | 0.000 | 0.000 | 0.011 | 0.000 | 0.000 | 0.000 | 0.000 | 0.000 | 34.5 | 0.173 |
| 1.8 | 0.000 | 0.054 | 0.000 | 0.000 | 0.000 | 0.000 | 0.000 | 0.000 | 0.057 | 0.000 | 0.000 | 0.000 | 0.011 | 0.000 | 0.000 | 0.000 | 0.000 | 0.000 | 39.4 | 0.205 |
| 2.0 | 0.000 | 0.119 | 0.000 | 0.000 | 0.000 | 0.000 | 0.000 | 0.000 | 0.067 | 0.000 | 0.000 | 0.000 | 0.021 | 0.000 | 0.000 | 0.000 | 0.000 | 0.000 | 51.8 | 0.287 |
| 2.2 | 0.001 | 0.256 | 0.000 | 0.000 | 0.001 | 0.000 | 0.000 | 0.001 | 0.062 | 0.001 | 0.000 | 0.000 | 0.031 | 0.000 | 0.001 | 0.000 | 0.000 | 0.000 | 71.1 | 0.419 |
| 2.4 | 0.001 | 0.387 | 0.000 | 0.000 | 0.001 | 0.000 | 0.000 | 0.001 | 0.058 | 0.001 | 0.000 | 0.000 | 0.022 | 0.000 | 0.002 | 0.000 | 0.000 | 0.001 | 91.9 | 0.574 |
| 2.6 | 0.001 | 0.551 | 0.000 | 0.000 | 0.002 | 0.001 | 0.000 | 0.001 | 0.039 | 0.002 | 0.000 | 0.000 | 0.013 | 0.001 | 0.003 | 0.000 | 0.001 | 0.002 | 115 | 0.769 |
| 2.8 | 0.001 | 0.758 | 0.000 | 0.000 | 0.001 | 0.001 | 0.000 | 0.001 | 0.021 | 0.002 | 0.000 | 0.000 | 0.017 | 0.002 | 0.004 | 0.000 | 0.001 | 0.003 | 142 | 1 |
| 3.0 | 0.001 | 0.910 | 0.000 | 0.001 | 0.001 | 0.001 | 0.000 | 0.001 | 0.014 | 0.003 | 0.000 | 0.000 | 0.021 | 0.003 | 0.006 | 0.000 | 0.001 | 0.003 | 164 | 1.21 |
| 3.2 | 0.001 | 0.939 | 0.000 | 0.001 | 0.001 | 0.002 | 0.000 | 0.001 | 0.014 | 0.003 | 0.000 | 0.001 | 0.023 | 0.003 | 0.007 | 0.000 | 0.001 | 0.003 | 180 | 1.35 |
| 3.4 | 0.002 | 0.965 | 0.000 | 0.001 | 0.002 | 0.003 | 0.000 | 0.001 | 0.016 | 0.004 | 0.000 | 0.001 | 0.024 | 0.003 | 0.007 | 0.000 | 0.002 | 0.004 | 194 | 1.51 |
| 3.6 | 0.002 | 1.064 | 0.000 | 0.001 | 0.003 | 0.005 | 0.000 | 0.002 | 0.019 | 0.006 | 0.000 | 0.001 | 0.031 | 0.003 | 0.007 | 0.001 | 0.003 | 0.006 | 208 | 1.69 |
| 3.8 | 0.003 | 1.063 | 0.000 | 0.002 | 0.004 | 0.006 | 0.000 | 0.002 | 0.020 | 0.006 | 0.000 | 0.001 | 0.031 | 0.003 | 0.007 | 0.001 | 0.003 | 0.006 | 211 | 1.78 |
| 4.0 | 0.003 | 0.958 | 0.000 | 0.002 | 0.005 | 0.007 | 0.001 | 0.003 | 0.020 | 0.005 | 0.001 | 0.001 | 0.025 | 0.003 | 0.007 | 0.001 | 0.003 | 0.005 | 200 | 1.75 |
| 4.2 | 0.003 | 0.825 | 0.001 | 0.003 | 0.006 | 0.007 | 0.001 | 0.004 | 0.021 | 0.004 | 0.001 | 0.001 | 0.021 | 0.003 | 0.006 | 0.001 | 0.003 | 0.005 | 183 | 1.67 |
| 4.4 | 0.003 | 0.706 | 0.001 | 0.005 | 0.008 | 0.006 | 0.001 | 0.005 | 0.023 | 0.004 | 0.000 | 0.002 | 0.018 | 0.003 | 0.006 | 0.001 | 0.003 | 0.005 | 169 | 1.63 |
| 4.6 | 0.004 | 0.642 | 0.002 | 0.006 | 0.011 | 0.004 | 0.002 | 0.007 | 0.025 | 0.004 | 0.001 | 0.002 | 0.016 | 0.003 | 0.006 | 0.001 | 0.003 | 0.005 | 160 | 1.63 |
| 4.8 | 0.004 | 0.594 | 0.002 | 0.005 | 0.012 | 0.003 | 0.002 | 0.007 | 0.028 | 0.003 | 0.001 | 0.002 | 0.015 | 0.003 | 0.007 | 0.001 | 0.003 | 0.005 | 158 | 1.66 |
| 5.0 | 0.004 | 0.578 | 0.001 | 0.004 | 0.013 | 0.002 | 0.002 | 0.007 | 0.029 | 0.002 | 0.001 | 0.003 | 0.016 | 0.003 | 0.010 | 0.001 | 0.003 | 0.006 | 160 | 1.71 |
| 5.2 | 0.004 | 0.583 | 0.001 | 0.004 | 0.015 | 0.002 | 0.002 | 0.007 | 0.032 | 0.002 | 0.001 | 0.004 | 0.016 | 0.003 | 0.015 | 0.001 | 0.003 | 0.007 | 164 | 1.76 |
| 5.4 | 0.003 | 0.566 | 0.001 | 0.007 | 0.017 | 0.002 | 0.002 | 0.008 | 0.035 | 0.002 | 0.000 | 0.005 | 0.016 | 0.002 | 0.015 | 0.001 | 0.003 | 0.007 | 164 | 1.75 |
| 5.6 | 0.002 | 0.536 | 0.001 | 0.010 | 0.020 | 0.003 | 0.002 | 0.009 | 0.042 | 0.001 | 0.001 | 0.005 | 0.022 | 0.002 | 0.013 | 0.001 | 0.004 | 0.005 | 161 | 1.71 |
| 5.8 | 0.002 | 0.497 | 0.002 | 0.010 | 0.023 | 0.003 | 0.001 | 0.010 | 0.049 | 0.002 | 0.001 | 0.005 | 0.033 | 0.002 | 0.011 | 0.001 | 0.005 | 0.004 | 159 | 1.74 |
| 6.0 | 0.002 | 0.459 | 0.003 | 0.008 | 0.023 | 0.002 | 0.002 | 0.010 | 0.052 | 0.001 | 0.001 | 0.005 | 0.048 | 0.002 | 0.011 | 0.001 | 0.010 | 0.003 | 162 | 1.92 |
| 6.2 | 0.003 | 0.456 | 0.004 | 0.007 | 0.022 | 0.002 | 0.003 | 0.008 | 0.053 | 0.001 | 0.001 | 0.005 | 0.063 | 0.002 | 0.011 | 0.002 | 0.015 | 0.003 | 165 | 2.15 |
| 6.4 | 0.003 | 0.417 | 0.004 | 0.005 | 0.018 | 0.001 | 0.005 | 0.006 | 0.045 | 0.001 | 0.001 | 0.005 | 0.077 | 0.001 | 0.011 | 0.002 | 0.018 | 0.002 | 162 | 2.26 |
| 6.6 | 0.002 | 0.349 | 0.003 | 0.003 | 0.013 | 0.001 | 0.005 | 0.004 | 0.038 | 0.001 | 0.003 | 0.004 | 0.082 | 0.001 | 0.009 | 0.002 | 0.017 | 0.002 | 149 | 2.21 |
| 6.8 | 0.002 | 0.317 | 0.004 | 0.002 | 0.017 | 0.001 | 0.006 | 0.005 | 0.038 | 0.001 | 0.006 | 0.003 | 0.064 | 0.001 | 0.006 | 0.002 | 0.014 | 0.001 | 130 | 2.06 |
| 7.0 | 0.002 | 0.264 | 0.005 | 0.001 | 0.023 | 0.000 | 0.007 | 0.005 | 0.030 | 0.001 | 0.007 | 0.002 | 0.030 | 0.000 | 0.004 | 0.001 | 0.010 | 0.001 | 107 | 1.84 |
| 7.2 | 0.001 | 0.219 | 0.005 | 0.001 | 0.025 | 0.000 | 0.008 | 0.004 | 0.022 | 0.001 | 0.005 | 0.001 | 0.014 | 0.000 | 0.002 | 0.001 | 0.010 | 0.001 | 85.1 | 1.58 |
| 7.4 | 0.001 | 0.168 | 0.003 | 0.001 | 0.017 | 0.000 | 0.007 | 0.002 | 0.017 | 0.000 | 0.003 | 0.001 | 0.021 | 0.000 | 0.002 | 0.001 | 0.010 | 0.001 | 66.4 | 1.25 |
| 7.6 | 0.000 | 0.102 | 0.002 | 0.000 | 0.008 | 0.000 | 0.004 | 0.001 | 0.011 | 0.000 | 0.002 | 0.000 | 0.029 | 0.000 | 0.001 | 0.001 | 0.006 | 0.000 | 48.2 | 0.863 |
| 7.8 | 0.000 | 0.051 | 0.000 | 0.000 | 0.002 | 0.000 | 0.002 | 0.001 | 0.007 | 0.000 | 0.001 | 0.000 | 0.021 | 0.000 | 0.000 | 0.000 | 0.003 | 0.000 | 32.7 | 0.54 |
| 8.0 | 0.000 | 0.038 | 0.000 | 0.000 | 0.000 | 0.000 | 0.002 | 0.001 | 0.006 | 0.000 | 0.001 | 0.000 | 0.024 | 0.000 | 0.000 | 0.000 | 0.001 | 0.000 | 23.8 | 0.402 |
| 8.2 | 0.000 | 0.023 | 0.000 | 0.000 | 0.000 | 0.000 | 0.001 | 0.000 | 0.002 | 0.000 | 0.001 | 0.000 | 0.019 | 0.000 | 0.000 | 0.001 | 0.000 | 0.000 | 23.4 | 0.6 |
| 8.4 | 0.001 | 0.036 | 0.000 | 0.000 | 0.000 | 0.000 | 0.000 | 0.000 | 0.001 | 0.000 | 0.001 | 0.000 | 0.011 | 0.000 | 0.001 | 0.013 | 0.001 | 0.000 | 32.7 | 1.23 |
| 8.6 | 0.004 | 0.078 | 0.000 | 0.000 | 0.000 | 0.000 | 0.001 | 0.001 | 0.003 | 0.000 | 0.001 | 0.000 | 0.005 | 0.001 | 0.002 | 0.035 | 0.002 | 0.000 | 42 | 1.81 |
| 8.8 | 0.003 | 0.055 | 0.000 | 0.000 | 0.000 | 0.000 | 0.001 | 0.001 | 0.002 | 0.000 | 0.000 | 0.000 | 0.003 | 0.000 | 0.001 | 0.025 | 0.001 | 0.000 | 38.4 | 1.72 |
| 9.0 | 0.001 | 0.021 | 0.000 | 0.000 | 0.000 | 0.000 | 0.000 | 0.000 | 0.001 | 0.000 | 0.000 | 0.000 | 0.001 | 0.000 | 0.000 | 0.010 | 0.000 | 0.000 | 28.9 | 1.33 |
| 9.2 | 0.002 | 0.036 | 0.000 | 0.000 | 0.000 | 0.000 | 0.000 | 0.000 | 0.001 | 0.000 | 0.000 | 0.000 | 0.001 | 0.000 | 0.000 | 0.019 | 0.001 | 0.000 | 24.6 | 1.15 |
| 9.4 | 0.002 | 0.032 | 0.000 | 0.000 | 0.000 | 0.000 | 0.001 | 0.000 | 0.001 | 0.000 | 0.000 | 0.000 | 0.001 | 0.000 | 0.000 | 0.016 | 0.001 | 0.000 | 19.6 | 0.922 |
| 9.6 | 0.000 | 0.008 | 0.000 | 0.000 | 0.000 | 0.000 | 0.000 | 0.000 | 0.000 | 0.000 | 0.000 | 0.000 | 0.000 | 0.000 | 0.000 | 0.004 | 0.000 | 0.000 | 10.4 | 0.488 |
| 9.8 | 0.000 | 0.000 | 0.000 | 0.000 | 0.000 | 0.000 | 0.000 | 0.000 | 0.000 | 0.000 | 0.000 | 0.000 | 0.000 | 0.000 | 0.000 | 0.000 | 0.000 | 0.000 | 3.24 | 0.152 |
| 20.2 | 0.000 | 0.000 | 0.000 | 0.000 | 0.000 | 0.000 | 0.000 | 0.000 | 0.000 | 0.000 | 0.000 | 0.000 | 0.000 | 0.000 | 0.000 | 0.000 | 0.000 | 0.001 | 42.9 | 0.619 |
| 20.4 | 0.007 | 0.000 | 0.000 | 0.000 | 0.000 | 0.000 | 0.000 | 0.000 | 0.000 | 0.000 | 0.000 | 0.000 | 0.000 | 0.000 | 0.000 | 0.000 | 0.000 | 0.017 | 147 | 2.11 |
| 20.6 | 0.035 | 0.001 | 0.000 | 0.000 | 0.000 | 0.000 | 0.000 | 0.000 | 0.000 | 0.000 | 0.000 | 0.000 | 0.000 | 0.000 | 0.000 | 0.000 | 0.000 | 0.087 | 290 | 4.18 |
| 20.8 | 0.042 | 0.001 | 0.000 | 0.000 | 0.000 | 0.000 | 0.000 | 0.000 | 0.000 | 0.000 | 0.000 | 0.000 | 0.000 | 0.000 | 0.000 | 0.000 | 0.000 | 0.104 | 387 | 5.53 |
| 21.0 | 0.019 | 0.001 | 0.000 | 0.000 | 0.000 | 0.000 | 0.000 | 0.000 | 0.000 | 0.000 | 0.000 | 0.000 | 0.000 | 0.000 | 0.000 | 0.000 | 0.000 | 0.060 | 532 | 7.48 |
| 21.2 | 0.047 | 0.002 | 0.000 | 0.000 | 0.000 | 0.000 | 0.000 | 0.000 | 0.000 | 0.000 | 0.000 | 0.000 | 0.000 | 0.002 | 0.000 | 0.000 | 0.000 | 0.209 | 897 | 12.4 |
| 21.4 | 0.075 | 0.003 | 0.000 | 0.000 | 0.000 | 0.000 | 0.000 | 0.000 | 0.000 | 0.000 | 0.000 | 0.000 | 0.000 | 0.002 | 0.000 | 0.000 | 0.000 | 0.397 | 1330 | 18.3 |
| 21.6 | 0.047 | 0.002 | 0.000 | 0.000 | 0.000 | 0.000 | 0.000 | 0.000 | 0.000 | 0.000 | 0.000 | 0.000 | 0.000 | 0.001 | 0.000 | 0.000 | 0.000 | 0.403 | 1610 | 22 |
| 21.8 | 0.037 | 0.002 | 0.000 | 0.000 | 0.000 | 0.000 | 0.000 | 0.000 | 0.000 | 0.000 | 0.000 | 0.000 | 0.000 | 0.004 | 0.001 | 0.000 | 0.000 | 0.523 | 1670 | 23 |
| 22.0 | 0.111 | 0.001 | 0.000 | 0.000 | 0.000 | 0.000 | 0.000 | 0.000 | 0.000 | 0.000 | 0.000 | 0.000 | 0.000 | 0.017 | 0.002 | 0.000 | 0.000 | 0.401 | 1350 | 19.2 |
| 22.2 | 0.103 | 0.000 | 0.000 | 0.000 | 0.000 | 0.000 | 0.000 | 0.000 | 0.000 | 0.000 | 0.000 | 0.000 | 0.000 | 0.015 | 0.002 | 0.000 | 0.000 | 0.087 | 739 | 11 |
| 22.4 | 0.020 | 0.000 | 0.000 | 0.000 | 0.000 | 0.000 | 0.000 | 0.000 | 0.000 | 0.000 | 0.000 | 0.000 | 0.000 | 0.003 | 0.000 | 0.000 | 0.000 | 0.005 | 255 | 4.08 |
| 22.6 | 0.001 | 0.000 | 0.000 | 0.000 | 0.000 | 0.000 | 0.000 | 0.000 | 0.000 | 0.000 | 0.000 | 0.000 | 0.000 | 0.000 | 0.000 | 0.000 | 0.000 | 0.000 | 60.5 | 1.07 |
| 22.8 | 0.003 | 0.000 | 0.000 | 0.000 | 0.000 | 0.000 | 0.000 | 0.000 | 0.000 | 0.000 | 0.000 | 0.000 | 0.000 | 0.000 | 0.000 | 0.000 | 0.000 | 0.000 | 45.2 | 0.945 |
| 23.0 | 0.043 | 0.000 | 0.000 | 0.000 | 0.000 | 0.000 | 0.001 | 0.002 | 0.002 | 0.001 | 0.000 | 0.000 | 0.000 | 0.000 | 0.000 | 0.000 | 0.000 | 0.000 | 133 | 2.84 |
| 23.2 | 0.168 | 0.001 | 0.000 | 0.001 | 0.000 | 0.000 | 0.002 | 0.006 | 0.006 | 0.003 | 0.000 | 0.000 | 0.000 | 0.004 | 0.000 | 0.000 | 0.000 | 0.001 | 311 | 6.65 |
| 23.4 | 0.305 | 0.001 | 0.000 | 0.006 | 0.002 | 0.002 | 0.002 | 0.006 | 0.006 | 0.003 | 0.000 | 0.001 | 0.001 | 0.011 | 0.000 | 0.000 | 0.001 | 0.005 | 563 | 12 |
| 23.6 | 0.470 | 0.002 | 0.001 | 0.009 | 0.004 | 0.003 | 0.001 | 0.004 | 0.004 | 0.002 | 0.000 | 0.001 | 0.002 | 0.018 | 0.001 | 0.001 | 0.002 | 0.018 | 866 | 18.2 |
| 23.8 | 0.652 | 0.003 | 0.001 | 0.005 | 0.004 | 0.002 | 0.001 | 0.003 | 0.004 | 0.002 | 0.001 | 0.002 | 0.002 | 0.022 | 0.002 | 0.002 | 0.005 | 0.044 | 1160 | 24.1 |
| 24.0 | 0.758 | 0.002 | 0.001 | 0.005 | 0.005 | 0.002 | 0.001 | 0.003 | 0.004 | 0.001 | 0.001 | 0.002 | 0.002 | 0.021 | 0.002 | 0.001 | 0.005 | 0.053 | 1340 | 27.7 |
| 24.2 | 0.819 | 0.001 | 0.001 | 0.011 | 0.007 | 0.004 | 0.001 | 0.004 | 0.005 | 0.002 | 0.001 | 0.003 | 0.003 | 0.011 | 0.002 | 0.001 | 0.003 | 0.041 | 1360 | 28 |
| 24.4 | 0.726 | 0.001 | 0.001 | 0.010 | 0.007 | 0.003 | 0.002 | 0.004 | 0.005 | 0.002 | 0.002 | 0.002 | 0.002 | 0.004 | 0.002 | 0.001 | 0.002 | 0.032 | 1210 | 25.1 |
| 24.6 | 0.542 | 0.001 | 0.003 | 0.003 | 0.007 | 0.001 | 0.003 | 0.003 | 0.004 | 0.001 | 0.001 | 0.001 | 0.001 | 0.002 | 0.001 | 0.002 | 0.002 | 0.022 | 1000 | 20.8 |
| 24.8 | 0.461 | 0.001 | 0.005 | 0.001 | 0.005 | 0.000 | 0.003 | 0.002 | 0.003 | 0.001 | 0.001 | 0.000 | 0.000 | 0.003 | 0.001 | 0.003 | 0.002 | 0.018 | 814 | 17 |
| 25.0 | 0.364 | 0.001 | 0.003 | 0.000 | 0.002 | 0.000 | 0.002 | 0.002 | 0.001 | 0.001 | 0.000 | 0.000 | 0.000 | 0.003 | 0.001 | 0.003 | 0.003 | 0.030 | 642 | 13.2 |
| 25.2 | 0.202 | 0.001 | 0.000 | 0.000 | 0.000 | 0.000 | 0.001 | 0.001 | 0.000 | 0.000 | 0.000 | 0.000 | 0.000 | 0.002 | 0.000 | 0.002 | 0.002 | 0.023 | 462 | 9.35 |
| 25.4 | 0.128 | 0.001 | 0.000 | 0.000 | 0.000 | 0.000 | 0.001 | 0.001 | 0.000 | 0.000 | 0.000 | 0.000 | 0.000 | 0.001 | 0.000 | 0.002 | 0.001 | 0.021 | 320 | 6.32 |
| 25.6 | 0.113 | 0.000 | 0.000 | 0.000 | 0.000 | 0.000 | 0.001 | 0.000 | 0.001 | 0.000 | 0.000 | 0.000 | 0.000 | 0.001 | 0.000 | 0.002 | 0.000 | 0.022 | 213 | 4.13 |
| 25.8 | 0.027 | 0.000 | 0.000 | 0.000 | 0.000 | 0.000 | 0.000 | 0.000 | 0.000 | 0.000 | 0.000 | 0.000 | 0.000 | 0.000 | 0.000 | 0.000 | 0.000 | 0.006 | 108 | 2.07 |
| 26.0 | 0.001 | 0.000 | 0.000 | 0.000 | 0.000 | 0.000 | 0.000 | 0.000 | 0.000 | 0.000 | 0.000 | 0.000 | 0.000 | 0.000 | 0.000 | 0.000 | 0.000 | 0.000 | 33.7 | 0.644 |
| 27.8 | 0.002 | 0.000 | 0.000 | 0.000 | 0.000 | 0.000 | 0.000 | 0.000 | 0.000 | 0.000 | 0.000 | 0.000 | 0.000 | 0.017 | 0.000 | 0.000 | 0.000 | 0.000 | 185 | 5.93 |
| 28.0 | 0.022 | 0.001 | 0.000 | 0.000 | 0.000 | 0.000 | 0.000 | 0.000 | 0.000 | 0.000 | 0.000 | 0.000 | 0.000 | 0.174 | 0.000 | 0.000 | 0.000 | 0.000 | 458 | 14.7 |
| 28.2 | 0.051 | 0.003 | 0.000 | 0.000 | 0.000 | 0.000 | 0.000 | 0.000 | 0.000 | 0.000 | 0.000 | 0.000 | 0.000 | 0.392 | 0.000 | 0.000 | 0.000 | 0.000 | 650 | 20.9 |
| 28.4 | 0.034 | 0.003 | 0.000 | 0.000 | 0.000 | 0.000 | 0.000 | 0.000 | 0.000 | 0.000 | 0.000 | 0.000 | 0.000 | 0.245 | 0.000 | 0.000 | 0.000 | 0.000 | 534 | 17.1 |
| 28.6 | 0.006 | 0.001 | 0.000 | 0.000 | 0.000 | 0.000 | 0.000 | 0.000 | 0.000 | 0.000 | 0.000 | 0.000 | 0.000 | 0.043 | 0.000 | 0.000 | 0.000 | 0.000 | 255 | 8.17 |
| 28.8 | 0.000 | 0.000 | 0.000 | 0.000 | 0.000 | 0.000 | 0.000 | 0.000 | 0.000 | 0.000 | 0.000 | 0.000 | 0.000 | 0.002 | 0.000 | 0.000 | 0.000 | 0.000 | 70.4 | 2.26 |

The peaks at 1.5 keV are below. A peak's place in LAK is the energy that has the same share of the electrons above it.

| Phase | Binding energy (eV) | In LAK (eV) | Height (b/eV per atom) | Made of |
| --- | --- | --- | --- | --- |
| F1-6 | 3.7 ± <0.1 | 3.7 | 211 | F p 72% |
| F1-6 | 8.6 ± <0.1 | 8.6 | 42 | Sn s 52%, F p 20% |
| F1-6 | 21.7 ± 0.2 | 21.9 | 1680 | Sn d 94% |
| F1-6 | 24.1 ± 0.6 | 24.7 | 1370 | F s 84%, Sn d 12% |
| F1-6 | 28.2 ± 0.3 | 28.5 | 650 | Zr p 92% |

### Zr2Ti2Mn3Fe2Sn3F44, polymorph F1, ordering F1-1

In r²SCAN, on a 6×5×3 mesh, the Fermi level is at 1.5049 eV. The settings and the last cycles are below, and then, as a sample of VASP's projections, those of the highest filled band of spin up at the first k-point. The atoms are 44 F, 2 Ti, 3 Mn, 2 Fe, 2 Zr, 3 Sn, in that order.

```
ENCUT = 500
ISMEAR = 0
SIGMA = 0.1
ISPIN = 2
METAGGA = R2SCAN
LORBIT = 1
RWIGS = 0.85 1.45 1.39 1.32 1.45 1.39

       N       E                     dE             d eps       ncg     rms          rms(c)
DAV:  19    -0.541952976222E+03   -0.24446E-03   -0.16219E-03108810   0.511E-01    0.115E-01
DAV:  20    -0.541952995092E+03   -0.18870E-04   -0.31176E-04 61935   0.362E-01
   1 F= -.54195300E+03 E0= -.54193721E+03  d E =-.315702E-01  mag=    11.0011

band   243 # energy    1.27968693 # occ.  0.99927774
ion      s     py     pz     px    dxy    dyz    dz2    dxz  x2-y2  fy3x2   fxyz   fyz2    fz3   fxz2   fzx2    fx3    tot
    1  0.000  0.000  0.000  0.000  0.000  0.000  0.000  0.000  0.000  0.000  0.000  0.000  0.000  0.000  0.000  0.000  0.000
    2  0.000  0.002  0.004  0.000  0.000  0.000  0.000  0.000  0.000  0.000  0.000  0.000  0.000  0.000  0.000  0.000  0.006
    3  0.000  0.000  0.000  0.000  0.000  0.000  0.000  0.000  0.000  0.000  0.000  0.000  0.000  0.000  0.000  0.000  0.000
    4  0.003  0.000  0.002  0.016  0.000  0.000  0.000  0.000  0.001  0.000  0.000  0.000  0.000  0.000  0.000  0.000  0.023
    5  0.000  0.000  0.000  0.000  0.000  0.000  0.000  0.000  0.000  0.000  0.000  0.000  0.000  0.000  0.000  0.000  0.000
    6  0.000  0.000  0.000  0.000  0.000  0.000  0.000  0.000  0.000  0.000  0.000  0.000  0.000  0.000  0.000  0.000  0.000
    7  0.000  0.000  0.000  0.000  0.000  0.000  0.000  0.000  0.000  0.000  0.000  0.000  0.000  0.000  0.000  0.000  0.000
    8  0.000  0.000  0.000  0.000  0.000  0.000  0.000  0.000  0.000  0.000  0.000  0.000  0.000  0.000  0.000  0.000  0.000
    9  0.000  0.000  0.000  0.000  0.000  0.000  0.000  0.000  0.000  0.000  0.000  0.000  0.000  0.000  0.000  0.000  0.000
   10  0.000  0.000  0.000  0.000  0.000  0.000  0.000  0.000  0.000  0.000  0.000  0.000  0.000  0.000  0.000  0.000  0.000
   11  0.000  0.000  0.000  0.000  0.000  0.000  0.000  0.000  0.000  0.000  0.000  0.000  0.000  0.000  0.000  0.000  0.000
   12  0.000  0.000  0.000  0.000  0.000  0.000  0.000  0.000  0.000  0.000  0.000  0.000  0.000  0.000  0.000  0.000  0.000
   13  0.000  0.000  0.001  0.000  0.000  0.000  0.000  0.000  0.000  0.000  0.000  0.000  0.000  0.000  0.000  0.000  0.002
   14  0.000  0.000  0.000  0.000  0.000  0.000  0.000  0.000  0.000  0.000  0.000  0.000  0.000  0.000  0.000  0.000  0.000
   15  0.003  0.000  0.000  0.017  0.000  0.000  0.000  0.000  0.001  0.000  0.000  0.000  0.000  0.000  0.000  0.000  0.021
   16  0.000  0.000  0.000  0.000  0.000  0.000  0.000  0.000  0.000  0.000  0.000  0.000  0.000  0.000  0.000  0.000  0.000
   17  0.001  0.011  0.000  0.000  0.000  0.000  0.000  0.000  0.000  0.000  0.000  0.000  0.000  0.000  0.000  0.000  0.012
   18  0.000  0.000  0.000  0.000  0.000  0.000  0.000  0.000  0.000  0.000  0.000  0.000  0.000  0.000  0.000  0.000  0.000
   19  0.000  0.000  0.000  0.000  0.000  0.000  0.000  0.000  0.000  0.000  0.000  0.000  0.000  0.000  0.000  0.000  0.000
   20  0.000  0.000  0.000  0.000  0.000  0.000  0.000  0.000  0.000  0.000  0.000  0.000  0.000  0.000  0.000  0.000  0.000
   21  0.000  0.000  0.000  0.000  0.000  0.000  0.000  0.000  0.000  0.000  0.000  0.000  0.000  0.000  0.000  0.000  0.000
   22  0.000  0.000  0.000  0.000  0.000  0.000  0.000  0.000  0.000  0.000  0.000  0.000  0.000  0.000  0.000  0.000  0.000
   23  0.000  0.000  0.000  0.000  0.000  0.000  0.000  0.000  0.000  0.000  0.000  0.000  0.000  0.000  0.000  0.000  0.000
   24  0.000  0.000  0.001  0.000  0.000  0.000  0.000  0.000  0.000  0.000  0.000  0.000  0.000  0.000  0.000  0.000  0.001
   25  0.000  0.000  0.000  0.000  0.000  0.000  0.000  0.000  0.000  0.000  0.000  0.000  0.000  0.000  0.000  0.000  0.000
   26  0.003  0.000  0.000  0.018  0.000  0.000  0.000  0.000  0.001  0.000  0.000  0.000  0.000  0.000  0.000  0.000  0.022
   27  0.000  0.000  0.000  0.000  0.000  0.000  0.000  0.000  0.000  0.000  0.000  0.000  0.000  0.000  0.000  0.000  0.000
   28  0.000  0.082  0.000  0.000  0.000  0.000  0.000  0.000  0.000  0.000  0.000  0.000  0.000  0.000  0.000  0.000  0.082
   29  0.000  0.000  0.000  0.000  0.000  0.000  0.000  0.000  0.000  0.000  0.000  0.000  0.000  0.000  0.000  0.000  0.000
   30  0.000  0.000  0.000  0.000  0.000  0.000  0.000  0.000  0.000  0.000  0.000  0.000  0.000  0.000  0.000  0.000  0.000
   31  0.000  0.000  0.000  0.000  0.000  0.000  0.000  0.000  0.000  0.000  0.000  0.000  0.000  0.000  0.000  0.000  0.000
   32  0.000  0.000  0.000  0.000  0.000  0.000  0.000  0.000  0.000  0.000  0.000  0.000  0.000  0.000  0.000  0.000  0.000
   33  0.000  0.000  0.000  0.000  0.000  0.000  0.000  0.000  0.000  0.000  0.000  0.000  0.000  0.000  0.000  0.000  0.000
   34  0.000  0.000  0.000  0.000  0.000  0.000  0.000  0.000  0.000  0.000  0.000  0.000  0.000  0.000  0.000  0.000  0.000
   35  0.000  0.002  0.004  0.000  0.000  0.000  0.000  0.000  0.000  0.000  0.000  0.000  0.000  0.000  0.000  0.000  0.006
   36  0.000  0.000  0.000  0.000  0.000  0.000  0.000  0.000  0.000  0.000  0.000  0.000  0.000  0.000  0.000  0.000  0.000
   37  0.003  0.000  0.001  0.015  0.000  0.000  0.000  0.000  0.001  0.000  0.000  0.000  0.000  0.000  0.000  0.000  0.020
   38  0.000  0.000  0.000  0.000  0.000  0.000  0.000  0.000  0.000  0.000  0.000  0.000  0.000  0.000  0.000  0.000  0.000
   39  0.001  0.010  0.000  0.000  0.000  0.000  0.000  0.000  0.000  0.000  0.000  0.000  0.000  0.000  0.000  0.000  0.011
   40  0.000  0.000  0.000  0.000  0.000  0.000  0.000  0.000  0.000  0.000  0.000  0.000  0.000  0.000  0.000  0.000  0.000
   41  0.000  0.000  0.000  0.000  0.000  0.000  0.000  0.000  0.000  0.000  0.000  0.000  0.000  0.000  0.000  0.000  0.000
   42  0.000  0.000  0.000  0.000  0.000  0.000  0.000  0.000  0.000  0.000  0.000  0.000  0.000  0.000  0.000  0.000  0.000
   43  0.000  0.000  0.000  0.000  0.000  0.000  0.000  0.000  0.000  0.000  0.000  0.000  0.000  0.000  0.000  0.000  0.000
   44  0.000  0.000  0.000  0.000  0.000  0.000  0.000  0.000  0.000  0.000  0.000  0.000  0.000  0.000  0.000  0.000  0.000
   45  0.007  0.001  0.000  0.000  0.000  0.001  0.007  0.003  0.011  0.000  0.000  0.000  0.000  0.000  0.000  0.000  0.030
   46  0.007  0.001  0.000  0.000  0.000  0.001  0.008  0.002  0.012  0.000  0.000  0.000  0.000  0.000  0.000  0.000  0.031
   47  0.000  0.000  0.000  0.000  0.000  0.000  0.000  0.000  0.000  0.000  0.000  0.000  0.000  0.000  0.000  0.000  0.000
   48  0.005  0.003  0.000  0.000  0.000  0.003  0.014  0.003  0.333  0.000  0.000  0.000  0.000  0.000  0.000  0.000  0.361
   49  0.004  0.002  0.000  0.000  0.000  0.004  0.013  0.002  0.314  0.000  0.000  0.000  0.000  0.000  0.000  0.000  0.341
   50  0.000  0.000  0.000  0.000  0.000  0.000  0.000  0.000  0.000  0.000  0.000  0.000  0.000  0.000  0.000  0.000  0.000
   51  0.000  0.000  0.000  0.000  0.000  0.000  0.000  0.000  0.000  0.000  0.000  0.000  0.000  0.000  0.000  0.000  0.000
   52  0.000  0.000  0.000  0.000  0.000  0.000  0.000  0.000  0.000  0.000  0.000  0.000  0.000  0.000  0.000  0.000  0.000
   53  0.000  0.000  0.000  0.000  0.000  0.000  0.000  0.000  0.000  0.000  0.000  0.000  0.000  0.000  0.000  0.000  0.000
   54  0.000  0.000  0.000  0.000  0.000  0.000  0.000  0.000  0.000  0.000  0.000  0.000  0.000  0.000  0.000  0.000  0.000
   55  0.000  0.000  0.000  0.000  0.000  0.000  0.000  0.000  0.000  0.000  0.000  0.000  0.000  0.000  0.000  0.000  0.000
   56  0.000  0.000  0.000  0.000  0.000  0.000  0.000  0.000  0.000  0.000  0.000  0.000  0.000  0.000  0.000  0.000  0.000
tot    0.037  0.115  0.014  0.067  0.001  0.009  0.043  0.010  0.672  0.001  0.000  0.001  0.001  0.000  0.000  0.000  0.971
```

In LAK, on a 6×5×3 mesh, the Fermi level is at 1.5263 eV. The settings and the last cycles are below, and then, as a sample of VASP's projections, those of the highest filled band of spin up at the first k-point. The atoms are 44 F, 2 Ti, 3 Mn, 2 Fe, 2 Zr, 3 Sn, in that order.

```
ENCUT = 500
ISMEAR = 0
SIGMA = 0.1
ISPIN = 2
METAGGA = LAK
LORBIT = 1
RWIGS = 0.85 1.45 1.39 1.32 1.45 1.39

       N       E                     dE             d eps       ncg     rms          rms(c)
DAV:  23    -0.132197237892E+03    0.67480E-04   -0.58355E-05 46260   0.153E-01    0.206E-02
DAV:  24    -0.132197214496E+03    0.23396E-04   -0.14735E-04 52125   0.893E-02
   1 F= -.13219721E+03 E0= -.13218205E+03  d E =-.303262E-01  mag=    11.0001

band   243 # energy    1.30367180 # occ.  0.99917941
ion      s     py     pz     px    dxy    dyz    dz2    dxz  x2-y2  fy3x2   fxyz   fyz2    fz3   fxz2   fzx2    fx3    tot
    1  0.000  0.000  0.000  0.000  0.000  0.000  0.000  0.000  0.000  0.000  0.000  0.000  0.000  0.000  0.000  0.000  0.000
    2  0.000  0.002  0.003  0.000  0.000  0.000  0.000  0.000  0.000  0.000  0.000  0.000  0.000  0.000  0.000  0.000  0.005
    3  0.000  0.000  0.000  0.000  0.000  0.000  0.000  0.000  0.000  0.000  0.000  0.000  0.000  0.000  0.000  0.000  0.000
    4  0.003  0.000  0.002  0.016  0.000  0.000  0.000  0.000  0.001  0.000  0.000  0.000  0.000  0.000  0.000  0.000  0.022
    5  0.000  0.000  0.000  0.000  0.000  0.000  0.000  0.000  0.000  0.000  0.000  0.000  0.000  0.000  0.000  0.000  0.000
    6  0.000  0.000  0.000  0.000  0.000  0.000  0.000  0.000  0.000  0.000  0.000  0.000  0.000  0.000  0.000  0.000  0.000
    7  0.000  0.000  0.000  0.000  0.000  0.000  0.000  0.000  0.000  0.000  0.000  0.000  0.000  0.000  0.000  0.000  0.000
    8  0.000  0.000  0.000  0.000  0.000  0.000  0.000  0.000  0.000  0.000  0.000  0.000  0.000  0.000  0.000  0.000  0.000
    9  0.000  0.000  0.000  0.000  0.000  0.000  0.000  0.000  0.000  0.000  0.000  0.000  0.000  0.000  0.000  0.000  0.000
   10  0.000  0.000  0.000  0.000  0.000  0.000  0.000  0.000  0.000  0.000  0.000  0.000  0.000  0.000  0.000  0.000  0.000
   11  0.000  0.000  0.000  0.000  0.000  0.000  0.000  0.000  0.000  0.000  0.000  0.000  0.000  0.000  0.000  0.000  0.000
   12  0.000  0.000  0.000  0.000  0.000  0.000  0.000  0.000  0.000  0.000  0.000  0.000  0.000  0.000  0.000  0.000  0.000
   13  0.000  0.000  0.001  0.000  0.000  0.000  0.000  0.000  0.000  0.000  0.000  0.000  0.000  0.000  0.000  0.000  0.001
   14  0.000  0.000  0.000  0.000  0.000  0.000  0.000  0.000  0.000  0.000  0.000  0.000  0.000  0.000  0.000  0.000  0.000
   15  0.003  0.000  0.000  0.016  0.000  0.000  0.000  0.000  0.001  0.000  0.000  0.000  0.000  0.000  0.000  0.000  0.020
   16  0.000  0.000  0.000  0.000  0.000  0.000  0.000  0.000  0.000  0.000  0.000  0.000  0.000  0.000  0.000  0.000  0.000
   17  0.001  0.011  0.000  0.000  0.000  0.000  0.000  0.000  0.000  0.000  0.000  0.000  0.000  0.000  0.000  0.000  0.012
   18  0.000  0.000  0.000  0.000  0.000  0.000  0.000  0.000  0.000  0.000  0.000  0.000  0.000  0.000  0.000  0.000  0.000
   19  0.000  0.000  0.000  0.000  0.000  0.000  0.000  0.000  0.000  0.000  0.000  0.000  0.000  0.000  0.000  0.000  0.000
   20  0.000  0.000  0.000  0.000  0.000  0.000  0.000  0.000  0.000  0.000  0.000  0.000  0.000  0.000  0.000  0.000  0.000
   21  0.000  0.000  0.000  0.000  0.000  0.000  0.000  0.000  0.000  0.000  0.000  0.000  0.000  0.000  0.000  0.000  0.000
   22  0.000  0.000  0.000  0.000  0.000  0.000  0.000  0.000  0.000  0.000  0.000  0.000  0.000  0.000  0.000  0.000  0.000
   23  0.000  0.000  0.000  0.000  0.000  0.000  0.000  0.000  0.000  0.000  0.000  0.000  0.000  0.000  0.000  0.000  0.000
   24  0.000  0.000  0.001  0.000  0.000  0.000  0.000  0.000  0.000  0.000  0.000  0.000  0.000  0.000  0.000  0.000  0.001
   25  0.000  0.000  0.000  0.000  0.000  0.000  0.000  0.000  0.000  0.000  0.000  0.000  0.000  0.000  0.000  0.000  0.000
   26  0.003  0.000  0.000  0.018  0.000  0.000  0.000  0.000  0.001  0.000  0.000  0.000  0.000  0.000  0.000  0.000  0.022
   27  0.000  0.000  0.000  0.000  0.000  0.000  0.000  0.000  0.000  0.000  0.000  0.000  0.000  0.000  0.000  0.000  0.000
   28  0.000  0.088  0.000  0.000  0.000  0.000  0.000  0.000  0.000  0.000  0.000  0.000  0.000  0.000  0.000  0.000  0.088
   29  0.000  0.000  0.000  0.000  0.000  0.000  0.000  0.000  0.000  0.000  0.000  0.000  0.000  0.000  0.000  0.000  0.000
   30  0.000  0.000  0.000  0.000  0.000  0.000  0.000  0.000  0.000  0.000  0.000  0.000  0.000  0.000  0.000  0.000  0.000
   31  0.000  0.000  0.000  0.000  0.000  0.000  0.000  0.000  0.000  0.000  0.000  0.000  0.000  0.000  0.000  0.000  0.000
   32  0.000  0.000  0.000  0.000  0.000  0.000  0.000  0.000  0.000  0.000  0.000  0.000  0.000  0.000  0.000  0.000  0.000
   33  0.000  0.000  0.000  0.000  0.000  0.000  0.000  0.000  0.000  0.000  0.000  0.000  0.000  0.000  0.000  0.000  0.000
   34  0.000  0.000  0.000  0.000  0.000  0.000  0.000  0.000  0.000  0.000  0.000  0.000  0.000  0.000  0.000  0.000  0.000
   35  0.000  0.002  0.003  0.000  0.000  0.000  0.000  0.000  0.000  0.000  0.000  0.000  0.000  0.000  0.000  0.000  0.005
   36  0.000  0.000  0.000  0.000  0.000  0.000  0.000  0.000  0.000  0.000  0.000  0.000  0.000  0.000  0.000  0.000  0.000
   37  0.003  0.000  0.001  0.015  0.000  0.000  0.000  0.000  0.001  0.000  0.000  0.000  0.000  0.000  0.000  0.000  0.020
   38  0.000  0.000  0.000  0.000  0.000  0.000  0.000  0.000  0.000  0.000  0.000  0.000  0.000  0.000  0.000  0.000  0.000
   39  0.001  0.011  0.000  0.000  0.000  0.000  0.000  0.000  0.000  0.000  0.000  0.000  0.000  0.000  0.000  0.000  0.012
   40  0.000  0.000  0.000  0.000  0.000  0.000  0.000  0.000  0.000  0.000  0.000  0.000  0.000  0.000  0.000  0.000  0.000
   41  0.000  0.000  0.000  0.000  0.000  0.000  0.000  0.000  0.000  0.000  0.000  0.000  0.000  0.000  0.000  0.000  0.000
   42  0.000  0.000  0.000  0.000  0.000  0.000  0.000  0.000  0.000  0.000  0.000  0.000  0.000  0.000  0.000  0.000  0.000
   43  0.000  0.000  0.000  0.000  0.000  0.000  0.000  0.000  0.000  0.000  0.000  0.000  0.000  0.000  0.000  0.000  0.000
   44  0.000  0.000  0.000  0.000  0.000  0.000  0.000  0.000  0.000  0.000  0.000  0.000  0.000  0.000  0.000  0.000  0.000
   45  0.006  0.001  0.000  0.000  0.000  0.001  0.006  0.003  0.010  0.000  0.000  0.000  0.000  0.000  0.000  0.000  0.028
   46  0.007  0.001  0.000  0.000  0.000  0.001  0.008  0.001  0.010  0.000  0.000  0.000  0.000  0.000  0.000  0.000  0.029
   47  0.000  0.000  0.000  0.000  0.000  0.000  0.000  0.000  0.000  0.000  0.000  0.000  0.000  0.000  0.000  0.000  0.000
   48  0.004  0.003  0.000  0.000  0.000  0.003  0.011  0.003  0.336  0.000  0.000  0.001  0.000  0.000  0.000  0.000  0.362
   49  0.004  0.002  0.000  0.000  0.000  0.004  0.011  0.002  0.318  0.000  0.000  0.000  0.000  0.000  0.000  0.000  0.342
   50  0.000  0.000  0.000  0.000  0.000  0.000  0.000  0.000  0.000  0.000  0.000  0.000  0.000  0.000  0.000  0.000  0.000
   51  0.000  0.000  0.000  0.000  0.000  0.000  0.000  0.000  0.000  0.000  0.000  0.000  0.000  0.000  0.000  0.000  0.000
   52  0.000  0.000  0.000  0.000  0.000  0.000  0.000  0.000  0.000  0.000  0.000  0.000  0.000  0.000  0.000  0.000  0.000
   53  0.000  0.000  0.000  0.000  0.000  0.000  0.000  0.000  0.000  0.000  0.000  0.000  0.000  0.000  0.000  0.000  0.000
   54  0.000  0.000  0.000  0.000  0.000  0.000  0.000  0.000  0.000  0.000  0.000  0.000  0.000  0.000  0.000  0.000  0.000
   55  0.000  0.000  0.000  0.000  0.000  0.000  0.000  0.000  0.000  0.000  0.000  0.000  0.000  0.000  0.000  0.000  0.000
   56  0.000  0.000  0.000  0.000  0.000  0.000  0.000  0.000  0.000  0.000  0.000  0.000  0.000  0.000  0.000  0.000  0.000
tot    0.034  0.122  0.012  0.066  0.000  0.009  0.037  0.009  0.677  0.001  0.000  0.001  0.001  0.000  0.000  0.000  0.971
```

The filled states of r²SCAN, per eV and atom, summed from VASP's projections with a Gaussian of standard deviation 0.15 eV, and the two spectra in barns per eV and atom, are below. Rows with next to no filled states are left out.

| Binding energy (eV) | F s | F p | Ti s | Ti p | Ti d | Ti f | Mn s | Mn p | Mn d | Mn f | Fe s | Fe p | Fe d | Zr p | Zr d | Sn s | Sn p | Sn d | At 1.5 keV | At 6 keV |
| --- | --- | --- | --- | --- | --- | --- | --- | --- | --- | --- | --- | --- | --- | --- | --- | --- | --- | --- | --- | --- |
| -0.4 | 0.000 | 0.000 | 0.000 | 0.000 | 0.000 | 0.000 | 0.000 | 0.000 | 0.001 | 0.000 | 0.000 | 0.000 | 0.000 | 0.000 | 0.000 | 0.000 | 0.000 | 0.000 | 1.41 | 0.0124 |
| -0.2 | 0.000 | 0.003 | 0.000 | 0.000 | 0.000 | 0.000 | 0.000 | 0.000 | 0.007 | 0.000 | 0.000 | 0.000 | 0.000 | 0.000 | 0.000 | 0.000 | 0.000 | 0.000 | 3.86 | 0.0326 |
| 0.0 | 0.000 | 0.007 | 0.000 | 0.000 | 0.001 | 0.000 | 0.000 | 0.000 | 0.021 | 0.000 | 0.000 | 0.000 | 0.000 | 0.000 | 0.000 | 0.000 | 0.000 | 0.000 | 6.35 | 0.0509 |
| 0.2 | 0.000 | 0.007 | 0.000 | 0.000 | 0.001 | 0.000 | 0.000 | 0.000 | 0.022 | 0.000 | 0.000 | 0.000 | 0.000 | 0.000 | 0.000 | 0.000 | 0.000 | 0.000 | 6.53 | 0.05 |
| 0.4 | 0.000 | 0.002 | 0.000 | 0.000 | 0.001 | 0.000 | 0.000 | 0.000 | 0.009 | 0.000 | 0.000 | 0.000 | 0.000 | 0.000 | 0.000 | 0.000 | 0.000 | 0.000 | 4.85 | 0.0354 |
| 0.6 | 0.000 | 0.001 | 0.000 | 0.000 | 0.000 | 0.000 | 0.000 | 0.000 | 0.005 | 0.000 | 0.000 | 0.000 | 0.000 | 0.000 | 0.000 | 0.000 | 0.000 | 0.000 | 4.71 | 0.032 |
| 0.8 | 0.000 | 0.004 | 0.000 | 0.000 | 0.001 | 0.000 | 0.000 | 0.000 | 0.022 | 0.000 | 0.000 | 0.000 | 0.000 | 0.000 | 0.000 | 0.000 | 0.000 | 0.000 | 7.23 | 0.0465 |
| 1.0 | 0.001 | 0.006 | 0.000 | 0.000 | 0.001 | 0.000 | 0.000 | 0.000 | 0.031 | 0.000 | 0.000 | 0.000 | 0.000 | 0.000 | 0.000 | 0.000 | 0.000 | 0.000 | 10.6 | 0.0621 |
| 1.2 | 0.000 | 0.013 | 0.000 | 0.000 | 0.001 | 0.000 | 0.000 | 0.000 | 0.023 | 0.000 | 0.000 | 0.000 | 0.000 | 0.000 | 0.000 | 0.000 | 0.000 | 0.000 | 16 | 0.081 |
| 1.4 | 0.000 | 0.058 | 0.000 | 0.000 | 0.000 | 0.000 | 0.000 | 0.000 | 0.068 | 0.001 | 0.000 | 0.000 | 0.001 | 0.000 | 0.000 | 0.000 | 0.000 | 0.000 | 24.3 | 0.113 |
| 1.6 | 0.000 | 0.069 | 0.000 | 0.000 | 0.000 | 0.000 | 0.000 | 0.000 | 0.089 | 0.001 | 0.000 | 0.000 | 0.001 | 0.000 | 0.000 | 0.000 | 0.000 | 0.000 | 29 | 0.133 |
| 1.8 | 0.000 | 0.031 | 0.000 | 0.000 | 0.000 | 0.000 | 0.000 | 0.000 | 0.051 | 0.000 | 0.000 | 0.000 | 0.003 | 0.000 | 0.000 | 0.000 | 0.000 | 0.000 | 30.8 | 0.154 |
| 2.0 | 0.000 | 0.063 | 0.000 | 0.000 | 0.000 | 0.000 | 0.000 | 0.000 | 0.031 | 0.000 | 0.000 | 0.000 | 0.024 | 0.000 | 0.001 | 0.000 | 0.000 | 0.000 | 43.1 | 0.243 |
| 2.2 | 0.001 | 0.222 | 0.000 | 0.000 | 0.001 | 0.000 | 0.000 | 0.000 | 0.065 | 0.001 | 0.000 | 0.000 | 0.042 | 0.000 | 0.001 | 0.000 | 0.000 | 0.001 | 66.2 | 0.393 |
| 2.4 | 0.001 | 0.369 | 0.000 | 0.000 | 0.001 | 0.000 | 0.000 | 0.001 | 0.060 | 0.001 | 0.000 | 0.000 | 0.038 | 0.000 | 0.001 | 0.000 | 0.000 | 0.001 | 84 | 0.513 |
| 2.6 | 0.001 | 0.390 | 0.000 | 0.000 | 0.001 | 0.001 | 0.000 | 0.001 | 0.033 | 0.002 | 0.000 | 0.000 | 0.032 | 0.000 | 0.001 | 0.000 | 0.001 | 0.001 | 91 | 0.576 |
| 2.8 | 0.001 | 0.415 | 0.000 | 0.000 | 0.001 | 0.001 | 0.000 | 0.001 | 0.031 | 0.002 | 0.000 | 0.000 | 0.014 | 0.000 | 0.001 | 0.000 | 0.001 | 0.002 | 102 | 0.68 |
| 3.0 | 0.001 | 0.663 | 0.000 | 0.000 | 0.001 | 0.001 | 0.000 | 0.001 | 0.020 | 0.002 | 0.000 | 0.000 | 0.013 | 0.001 | 0.002 | 0.000 | 0.001 | 0.002 | 131 | 0.92 |
| 3.2 | 0.001 | 0.957 | 0.000 | 0.001 | 0.001 | 0.001 | 0.000 | 0.001 | 0.015 | 0.003 | 0.000 | 0.000 | 0.022 | 0.002 | 0.004 | 0.000 | 0.002 | 0.004 | 170 | 1.25 |
| 3.4 | 0.002 | 1.083 | 0.000 | 0.001 | 0.002 | 0.003 | 0.000 | 0.001 | 0.017 | 0.004 | 0.000 | 0.001 | 0.027 | 0.002 | 0.006 | 0.001 | 0.003 | 0.005 | 198 | 1.52 |
| 3.6 | 0.002 | 1.054 | 0.000 | 0.001 | 0.003 | 0.005 | 0.000 | 0.002 | 0.018 | 0.005 | 0.000 | 0.001 | 0.028 | 0.002 | 0.006 | 0.001 | 0.003 | 0.006 | 211 | 1.67 |
| 3.8 | 0.002 | 1.075 | 0.000 | 0.001 | 0.004 | 0.006 | 0.000 | 0.002 | 0.020 | 0.006 | 0.000 | 0.001 | 0.029 | 0.002 | 0.006 | 0.001 | 0.003 | 0.006 | 214 | 1.76 |
| 4.0 | 0.003 | 1.045 | 0.000 | 0.002 | 0.005 | 0.007 | 0.001 | 0.003 | 0.022 | 0.006 | 0.000 | 0.001 | 0.026 | 0.002 | 0.006 | 0.001 | 0.004 | 0.006 | 208 | 1.78 |
| 4.2 | 0.003 | 0.911 | 0.001 | 0.003 | 0.006 | 0.007 | 0.001 | 0.004 | 0.023 | 0.005 | 0.000 | 0.001 | 0.021 | 0.002 | 0.005 | 0.001 | 0.004 | 0.005 | 193 | 1.72 |
| 4.4 | 0.003 | 0.772 | 0.001 | 0.004 | 0.007 | 0.006 | 0.001 | 0.005 | 0.023 | 0.004 | 0.000 | 0.001 | 0.020 | 0.003 | 0.005 | 0.001 | 0.003 | 0.004 | 176 | 1.65 |
| 4.6 | 0.003 | 0.689 | 0.002 | 0.006 | 0.010 | 0.005 | 0.002 | 0.006 | 0.026 | 0.004 | 0.000 | 0.001 | 0.019 | 0.003 | 0.005 | 0.001 | 0.003 | 0.004 | 163 | 1.62 |
| 4.8 | 0.003 | 0.627 | 0.002 | 0.006 | 0.012 | 0.004 | 0.002 | 0.007 | 0.028 | 0.003 | 0.001 | 0.002 | 0.018 | 0.004 | 0.005 | 0.001 | 0.003 | 0.004 | 156 | 1.62 |
| 5.0 | 0.003 | 0.579 | 0.001 | 0.005 | 0.014 | 0.003 | 0.002 | 0.007 | 0.028 | 0.003 | 0.001 | 0.002 | 0.016 | 0.004 | 0.006 | 0.001 | 0.003 | 0.004 | 153 | 1.66 |
| 5.2 | 0.003 | 0.555 | 0.001 | 0.004 | 0.015 | 0.002 | 0.002 | 0.007 | 0.029 | 0.003 | 0.000 | 0.002 | 0.015 | 0.005 | 0.007 | 0.002 | 0.004 | 0.005 | 155 | 1.75 |
| 5.4 | 0.003 | 0.568 | 0.001 | 0.007 | 0.017 | 0.002 | 0.002 | 0.009 | 0.033 | 0.002 | 0.000 | 0.003 | 0.015 | 0.005 | 0.010 | 0.002 | 0.005 | 0.006 | 162 | 1.86 |
| 5.6 | 0.003 | 0.596 | 0.001 | 0.010 | 0.020 | 0.003 | 0.002 | 0.011 | 0.040 | 0.002 | 0.000 | 0.004 | 0.018 | 0.004 | 0.012 | 0.002 | 0.006 | 0.005 | 167 | 1.93 |
| 5.8 | 0.003 | 0.565 | 0.001 | 0.011 | 0.023 | 0.003 | 0.002 | 0.011 | 0.042 | 0.002 | 0.001 | 0.006 | 0.019 | 0.002 | 0.013 | 0.002 | 0.007 | 0.004 | 165 | 1.93 |
| 6.0 | 0.002 | 0.497 | 0.002 | 0.009 | 0.022 | 0.002 | 0.002 | 0.009 | 0.037 | 0.001 | 0.001 | 0.007 | 0.021 | 0.002 | 0.015 | 0.002 | 0.008 | 0.003 | 161 | 1.95 |
| 6.2 | 0.003 | 0.473 | 0.004 | 0.007 | 0.022 | 0.002 | 0.002 | 0.007 | 0.037 | 0.001 | 0.001 | 0.008 | 0.034 | 0.002 | 0.020 | 0.002 | 0.010 | 0.003 | 162 | 2.05 |
| 6.4 | 0.003 | 0.438 | 0.004 | 0.005 | 0.020 | 0.001 | 0.003 | 0.005 | 0.042 | 0.001 | 0.001 | 0.006 | 0.066 | 0.002 | 0.020 | 0.001 | 0.011 | 0.003 | 166 | 2.14 |
| 6.6 | 0.002 | 0.401 | 0.003 | 0.004 | 0.016 | 0.001 | 0.004 | 0.005 | 0.048 | 0.001 | 0.002 | 0.005 | 0.108 | 0.001 | 0.016 | 0.001 | 0.012 | 0.003 | 164 | 2.15 |
| 6.8 | 0.002 | 0.356 | 0.004 | 0.002 | 0.018 | 0.001 | 0.005 | 0.005 | 0.052 | 0.001 | 0.003 | 0.003 | 0.086 | 0.001 | 0.011 | 0.001 | 0.012 | 0.002 | 147 | 2.04 |
| 7.0 | 0.002 | 0.295 | 0.005 | 0.001 | 0.024 | 0.000 | 0.007 | 0.005 | 0.043 | 0.001 | 0.004 | 0.003 | 0.035 | 0.000 | 0.006 | 0.001 | 0.010 | 0.002 | 120 | 1.86 |
| 7.2 | 0.001 | 0.239 | 0.006 | 0.001 | 0.027 | 0.000 | 0.009 | 0.004 | 0.026 | 0.001 | 0.008 | 0.002 | 0.013 | 0.000 | 0.003 | 0.001 | 0.008 | 0.001 | 94.5 | 1.68 |
| 7.4 | 0.001 | 0.185 | 0.003 | 0.001 | 0.018 | 0.000 | 0.007 | 0.003 | 0.016 | 0.001 | 0.008 | 0.001 | 0.015 | 0.000 | 0.002 | 0.001 | 0.008 | 0.001 | 76.1 | 1.44 |
| 7.6 | 0.001 | 0.133 | 0.002 | 0.000 | 0.008 | 0.000 | 0.004 | 0.002 | 0.011 | 0.000 | 0.004 | 0.001 | 0.039 | 0.000 | 0.002 | 0.001 | 0.008 | 0.001 | 63.1 | 1.15 |
| 7.8 | 0.001 | 0.092 | 0.000 | 0.000 | 0.002 | 0.000 | 0.002 | 0.001 | 0.007 | 0.000 | 0.002 | 0.001 | 0.051 | 0.000 | 0.001 | 0.002 | 0.005 | 0.000 | 52.5 | 0.946 |
| 8.0 | 0.001 | 0.072 | 0.000 | 0.000 | 0.000 | 0.000 | 0.003 | 0.001 | 0.008 | 0.000 | 0.002 | 0.000 | 0.032 | 0.000 | 0.000 | 0.005 | 0.004 | 0.000 | 44.2 | 0.924 |
| 8.2 | 0.002 | 0.067 | 0.000 | 0.000 | 0.000 | 0.000 | 0.003 | 0.001 | 0.008 | 0.000 | 0.001 | 0.000 | 0.020 | 0.000 | 0.000 | 0.010 | 0.003 | 0.000 | 36.6 | 0.965 |
| 8.4 | 0.001 | 0.040 | 0.000 | 0.000 | 0.000 | 0.000 | 0.001 | 0.001 | 0.003 | 0.000 | 0.000 | 0.000 | 0.006 | 0.000 | 0.000 | 0.011 | 0.002 | 0.000 | 27.4 | 0.892 |
| 8.6 | 0.001 | 0.020 | 0.000 | 0.000 | 0.000 | 0.000 | 0.000 | 0.000 | 0.001 | 0.000 | 0.000 | 0.000 | 0.001 | 0.000 | 0.000 | 0.007 | 0.001 | 0.000 | 20 | 0.781 |
| 8.8 | 0.001 | 0.021 | 0.000 | 0.000 | 0.000 | 0.000 | 0.000 | 0.000 | 0.002 | 0.000 | 0.000 | 0.000 | 0.000 | 0.000 | 0.000 | 0.009 | 0.001 | 0.000 | 18.9 | 0.828 |
| 9.0 | 0.002 | 0.033 | 0.000 | 0.000 | 0.000 | 0.000 | 0.000 | 0.000 | 0.003 | 0.000 | 0.000 | 0.000 | 0.000 | 0.000 | 0.000 | 0.015 | 0.001 | 0.000 | 21.6 | 0.985 |
| 9.2 | 0.001 | 0.028 | 0.000 | 0.000 | 0.000 | 0.000 | 0.000 | 0.000 | 0.002 | 0.000 | 0.000 | 0.000 | 0.000 | 0.000 | 0.000 | 0.014 | 0.001 | 0.000 | 23.4 | 1.09 |
| 9.4 | 0.001 | 0.029 | 0.000 | 0.000 | 0.000 | 0.000 | 0.000 | 0.000 | 0.001 | 0.000 | 0.000 | 0.000 | 0.000 | 0.000 | 0.000 | 0.015 | 0.001 | 0.000 | 24.5 | 1.16 |
| 9.6 | 0.002 | 0.037 | 0.000 | 0.000 | 0.000 | 0.000 | 0.001 | 0.000 | 0.001 | 0.000 | 0.000 | 0.000 | 0.001 | 0.000 | 0.000 | 0.020 | 0.001 | 0.000 | 23 | 1.1 |
| 9.8 | 0.001 | 0.020 | 0.000 | 0.000 | 0.000 | 0.000 | 0.001 | 0.000 | 0.001 | 0.000 | 0.000 | 0.000 | 0.000 | 0.000 | 0.000 | 0.011 | 0.000 | 0.000 | 15.8 | 0.759 |
| 10.0 | 0.000 | 0.003 | 0.000 | 0.000 | 0.000 | 0.000 | 0.000 | 0.000 | 0.000 | 0.000 | 0.000 | 0.000 | 0.000 | 0.000 | 0.000 | 0.002 | 0.000 | 0.000 | 6.93 | 0.334 |
| 20.4 | 0.003 | 0.000 | 0.000 | 0.000 | 0.000 | 0.000 | 0.000 | 0.000 | 0.000 | 0.000 | 0.000 | 0.000 | 0.000 | 0.000 | 0.000 | 0.000 | 0.000 | 0.006 | 104 | 1.51 |
| 20.6 | 0.024 | 0.000 | 0.000 | 0.000 | 0.000 | 0.000 | 0.000 | 0.000 | 0.000 | 0.000 | 0.000 | 0.000 | 0.000 | 0.000 | 0.000 | 0.000 | 0.000 | 0.055 | 266 | 3.85 |
| 20.8 | 0.054 | 0.001 | 0.000 | 0.000 | 0.000 | 0.000 | 0.000 | 0.000 | 0.000 | 0.000 | 0.000 | 0.000 | 0.000 | 0.000 | 0.000 | 0.000 | 0.001 | 0.129 | 422 | 6.09 |
| 21.0 | 0.048 | 0.001 | 0.000 | 0.000 | 0.000 | 0.000 | 0.000 | 0.000 | 0.000 | 0.000 | 0.000 | 0.000 | 0.000 | 0.000 | 0.000 | 0.001 | 0.001 | 0.119 | 477 | 6.83 |
| 21.2 | 0.025 | 0.001 | 0.000 | 0.000 | 0.000 | 0.000 | 0.000 | 0.000 | 0.000 | 0.000 | 0.000 | 0.000 | 0.000 | 0.000 | 0.000 | 0.000 | 0.000 | 0.081 | 529 | 7.43 |
| 21.4 | 0.035 | 0.001 | 0.000 | 0.000 | 0.000 | 0.000 | 0.000 | 0.000 | 0.000 | 0.000 | 0.000 | 0.000 | 0.000 | 0.000 | 0.000 | 0.000 | 0.000 | 0.184 | 719 | 9.91 |
| 21.6 | 0.036 | 0.001 | 0.000 | 0.000 | 0.000 | 0.000 | 0.000 | 0.000 | 0.000 | 0.000 | 0.000 | 0.000 | 0.000 | 0.000 | 0.000 | 0.000 | 0.000 | 0.249 | 1020 | 13.8 |
| 21.8 | 0.020 | 0.002 | 0.000 | 0.000 | 0.000 | 0.000 | 0.000 | 0.000 | 0.000 | 0.000 | 0.000 | 0.000 | 0.000 | 0.000 | 0.000 | 0.000 | 0.000 | 0.348 | 1380 | 18.6 |
| 22.0 | 0.018 | 0.002 | 0.000 | 0.000 | 0.000 | 0.000 | 0.000 | 0.000 | 0.000 | 0.000 | 0.000 | 0.000 | 0.000 | 0.001 | 0.000 | 0.000 | 0.000 | 0.551 | 1620 | 21.8 |
| 22.2 | 0.053 | 0.002 | 0.000 | 0.000 | 0.000 | 0.000 | 0.000 | 0.000 | 0.000 | 0.000 | 0.000 | 0.000 | 0.000 | 0.007 | 0.001 | 0.000 | 0.000 | 0.444 | 1400 | 19.1 |
| 22.4 | 0.063 | 0.001 | 0.000 | 0.000 | 0.000 | 0.000 | 0.000 | 0.000 | 0.000 | 0.000 | 0.000 | 0.000 | 0.000 | 0.009 | 0.001 | 0.000 | 0.000 | 0.140 | 803 | 11.3 |
| 22.6 | 0.014 | 0.000 | 0.000 | 0.000 | 0.000 | 0.000 | 0.000 | 0.000 | 0.000 | 0.000 | 0.000 | 0.000 | 0.000 | 0.002 | 0.000 | 0.000 | 0.000 | 0.012 | 302 | 4.49 |
| 22.8 | 0.006 | 0.000 | 0.000 | 0.000 | 0.000 | 0.000 | 0.000 | 0.000 | 0.000 | 0.000 | 0.000 | 0.000 | 0.000 | 0.001 | 0.000 | 0.000 | 0.000 | 0.000 | 119 | 2.22 |
| 23.0 | 0.064 | 0.000 | 0.000 | 0.000 | 0.000 | 0.000 | 0.001 | 0.002 | 0.002 | 0.001 | 0.000 | 0.000 | 0.000 | 0.006 | 0.000 | 0.000 | 0.000 | 0.000 | 175 | 3.85 |
| 23.2 | 0.201 | 0.001 | 0.000 | 0.000 | 0.000 | 0.000 | 0.002 | 0.006 | 0.005 | 0.003 | 0.000 | 0.000 | 0.000 | 0.015 | 0.000 | 0.000 | 0.000 | 0.001 | 337 | 7.44 |
| 23.4 | 0.272 | 0.001 | 0.000 | 0.003 | 0.001 | 0.001 | 0.002 | 0.005 | 0.005 | 0.002 | 0.000 | 0.000 | 0.000 | 0.021 | 0.001 | 0.000 | 0.001 | 0.006 | 527 | 11.5 |
| 23.6 | 0.404 | 0.002 | 0.001 | 0.009 | 0.003 | 0.003 | 0.001 | 0.003 | 0.003 | 0.001 | 0.000 | 0.001 | 0.001 | 0.021 | 0.001 | 0.000 | 0.002 | 0.016 | 728 | 15.6 |
| 23.8 | 0.513 | 0.002 | 0.001 | 0.007 | 0.004 | 0.003 | 0.001 | 0.004 | 0.004 | 0.002 | 0.000 | 0.001 | 0.002 | 0.016 | 0.002 | 0.001 | 0.002 | 0.018 | 933 | 19.7 |
| 24.0 | 0.643 | 0.002 | 0.001 | 0.005 | 0.005 | 0.002 | 0.001 | 0.004 | 0.004 | 0.002 | 0.000 | 0.002 | 0.003 | 0.013 | 0.003 | 0.001 | 0.004 | 0.026 | 1140 | 23.9 |
| 24.2 | 0.826 | 0.002 | 0.001 | 0.011 | 0.007 | 0.004 | 0.001 | 0.003 | 0.004 | 0.001 | 0.001 | 0.004 | 0.004 | 0.009 | 0.003 | 0.001 | 0.003 | 0.031 | 1270 | 26.5 |
| 24.4 | 0.759 | 0.001 | 0.001 | 0.011 | 0.007 | 0.004 | 0.002 | 0.003 | 0.004 | 0.001 | 0.002 | 0.002 | 0.002 | 0.004 | 0.002 | 0.001 | 0.002 | 0.029 | 1230 | 25.5 |
| 24.6 | 0.589 | 0.001 | 0.002 | 0.004 | 0.008 | 0.001 | 0.002 | 0.004 | 0.004 | 0.002 | 0.002 | 0.001 | 0.001 | 0.002 | 0.001 | 0.001 | 0.002 | 0.025 | 1060 | 21.9 |
| 24.8 | 0.501 | 0.001 | 0.005 | 0.001 | 0.005 | 0.000 | 0.003 | 0.003 | 0.004 | 0.001 | 0.001 | 0.000 | 0.000 | 0.002 | 0.000 | 0.001 | 0.002 | 0.025 | 868 | 17.9 |
| 25.0 | 0.352 | 0.001 | 0.003 | 0.000 | 0.002 | 0.000 | 0.002 | 0.001 | 0.003 | 0.001 | 0.000 | 0.000 | 0.000 | 0.001 | 0.000 | 0.002 | 0.002 | 0.024 | 697 | 14.3 |
| 25.2 | 0.277 | 0.001 | 0.001 | 0.000 | 0.000 | 0.000 | 0.001 | 0.001 | 0.001 | 0.000 | 0.000 | 0.000 | 0.000 | 0.002 | 0.000 | 0.004 | 0.003 | 0.033 | 562 | 11.4 |
| 25.4 | 0.226 | 0.001 | 0.000 | 0.000 | 0.000 | 0.000 | 0.001 | 0.001 | 0.000 | 0.001 | 0.000 | 0.000 | 0.000 | 0.001 | 0.000 | 0.003 | 0.002 | 0.027 | 443 | 8.87 |
| 25.6 | 0.134 | 0.000 | 0.000 | 0.000 | 0.000 | 0.000 | 0.001 | 0.001 | 0.000 | 0.000 | 0.000 | 0.000 | 0.000 | 0.000 | 0.000 | 0.002 | 0.001 | 0.019 | 333 | 6.58 |
| 25.8 | 0.129 | 0.000 | 0.000 | 0.000 | 0.000 | 0.000 | 0.001 | 0.001 | 0.001 | 0.000 | 0.000 | 0.000 | 0.000 | 0.000 | 0.000 | 0.002 | 0.000 | 0.024 | 235 | 4.57 |
| 26.0 | 0.043 | 0.000 | 0.000 | 0.000 | 0.000 | 0.000 | 0.001 | 0.000 | 0.000 | 0.000 | 0.000 | 0.000 | 0.000 | 0.000 | 0.000 | 0.001 | 0.000 | 0.008 | 129 | 2.48 |
| 26.2 | 0.003 | 0.000 | 0.000 | 0.000 | 0.000 | 0.000 | 0.000 | 0.000 | 0.000 | 0.000 | 0.000 | 0.000 | 0.000 | 0.000 | 0.000 | 0.000 | 0.000 | 0.001 | 44.9 | 0.862 |
| 27.8 | 0.000 | 0.000 | 0.000 | 0.000 | 0.000 | 0.000 | 0.000 | 0.000 | 0.000 | 0.000 | 0.000 | 0.000 | 0.000 | 0.007 | 0.000 | 0.000 | 0.000 | 0.000 | 59.3 | 1.93 |
| 28.0 | 0.003 | 0.000 | 0.000 | 0.000 | 0.000 | 0.000 | 0.000 | 0.000 | 0.000 | 0.000 | 0.000 | 0.000 | 0.000 | 0.051 | 0.000 | 0.000 | 0.000 | 0.000 | 169 | 5.47 |
| 28.2 | 0.012 | 0.001 | 0.000 | 0.000 | 0.000 | 0.000 | 0.000 | 0.000 | 0.000 | 0.000 | 0.000 | 0.000 | 0.000 | 0.140 | 0.000 | 0.000 | 0.000 | 0.000 | 328 | 10.6 |
| 28.4 | 0.023 | 0.002 | 0.000 | 0.000 | 0.000 | 0.000 | 0.000 | 0.000 | 0.000 | 0.000 | 0.000 | 0.000 | 0.000 | 0.206 | 0.000 | 0.000 | 0.000 | 0.000 | 467 | 15 |
| 28.6 | 0.031 | 0.002 | 0.000 | 0.000 | 0.000 | 0.000 | 0.000 | 0.000 | 0.000 | 0.000 | 0.000 | 0.000 | 0.000 | 0.246 | 0.000 | 0.000 | 0.000 | 0.000 | 500 | 16.1 |
| 28.8 | 0.024 | 0.001 | 0.000 | 0.000 | 0.000 | 0.000 | 0.000 | 0.000 | 0.000 | 0.000 | 0.000 | 0.000 | 0.000 | 0.173 | 0.000 | 0.000 | 0.000 | 0.000 | 389 | 12.5 |
| 29.0 | 0.009 | 0.000 | 0.000 | 0.000 | 0.000 | 0.000 | 0.000 | 0.000 | 0.000 | 0.000 | 0.000 | 0.000 | 0.000 | 0.056 | 0.000 | 0.000 | 0.000 | 0.000 | 206 | 6.61 |
| 29.2 | 0.001 | 0.000 | 0.000 | 0.000 | 0.000 | 0.000 | 0.000 | 0.000 | 0.000 | 0.000 | 0.000 | 0.000 | 0.000 | 0.007 | 0.000 | 0.000 | 0.000 | 0.000 | 71.3 | 2.28 |

The peaks at 1.5 keV are below. A peak's place in LAK is the energy that has the same share of the electrons above it.

| Phase | Binding energy (eV) | In LAK (eV) | Height (b/eV per atom) | Made of |
| --- | --- | --- | --- | --- |
| F1-1 | 3.8 ± <0.1 | 3.8 | 214 | F p 73%, Sn d 10% |
| F1-1 | 5.6 ± <0.1 | 5.6 | 167 | F p 51%, Sn d 11% |
| F1-1 | 22.0 ± 0.2 | 22.2 | 1620 | Sn d 97% |
| F1-1 | 24.3 ± 0.6 | 24.9 | 1270 | F s 89% |
| F1-1 | 28.5 ± 0.3 | 28.8 | 501 | Zr p 93% |

### SnF4, a competing phase

In r²SCAN, on a 8×8×7 mesh, the highest filled level is at -0.8152 eV. The settings and the last cycles are below, and then, as a sample of VASP's projections, those of the highest filled band at the first k-point. The atoms are 4 F, 1 Sn, in that order.

```
ENCUT = 500
ISMEAR = 0
SIGMA = 0.03
METAGGA = R2SCAN
LORBIT = 1
RWIGS = 0.85 1.39

       N       E                     dE             d eps       ncg     rms          rms(c)
DAV:   7    -0.502540887955E+02   -0.51374E-05   -0.13773E-06  5448   0.268E-02    0.105E-02
DAV:   8    -0.502540905363E+02   -0.17407E-05   -0.37049E-06  6396   0.253E-02
   1 F= -.50254091E+02 E0= -.50254091E+02  d E =-.924817E-19

band    21 # energy   -1.01776475 # occ.  2.00000000
ion      s     py     pz     px    dxy    dyz    dz2    dxz  x2-y2  fy3x2   fxyz   fyz2    fz3   fxz2   fzx2    fx3    tot
    1  0.000  0.190  0.000  0.190  0.000  0.000  0.000  0.000  0.000  0.000  0.000  0.000  0.000  0.000  0.000  0.000  0.381
    2  0.000  0.007  0.000  0.013  0.000  0.000  0.000  0.000  0.000  0.000  0.000  0.000  0.000  0.000  0.000  0.000  0.020
    3  0.000  0.013  0.000  0.007  0.000  0.000  0.000  0.000  0.000  0.000  0.000  0.000  0.000  0.000  0.000  0.000  0.020
    4  0.000  0.190  0.000  0.190  0.000  0.000  0.000  0.000  0.000  0.000  0.000  0.000  0.000  0.000  0.000  0.000  0.381
    5  0.000  0.001  0.000  0.001  0.000  0.000  0.000  0.000  0.000  0.001  0.000  0.008  0.000  0.008  0.000  0.001  0.020
tot    0.000  0.402  0.000  0.402  0.000  0.000  0.000  0.000  0.000  0.001  0.000  0.008  0.000  0.008  0.000  0.001  0.822
```

In LAK, on a 8×8×7 mesh, the highest filled level is at -0.7537 eV. The settings and the last cycles are below, and then, as a sample of VASP's projections, those of the highest filled band at the first k-point. The atoms are 4 F, 1 Sn, in that order.

```
ENCUT = 500
ISMEAR = 0
SIGMA = 0.03
METAGGA = LAK
LORBIT = 1
RWIGS = 0.85 1.39

       N       E                     dE             d eps       ncg     rms          rms(c)
DAV:   7     0.891739054522E+01   -0.67272E-05   -0.16861E-05  8816   0.729E-02    0.887E-03
DAV:   8     0.891738744125E+01   -0.31040E-05   -0.15284E-06  5820   0.241E-02
   1 F= 0.89173874E+01 E0= 0.89173874E+01  d E =-.837460E-34

band    21 # energy   -0.95324540 # occ.  2.00000000
ion      s     py     pz     px    dxy    dyz    dz2    dxz  x2-y2  fy3x2   fxyz   fyz2    fz3   fxz2   fzx2    fx3    tot
    1  0.000  0.190  0.000  0.190  0.000  0.000  0.000  0.000  0.000  0.000  0.000  0.000  0.000  0.000  0.000  0.000  0.381
    2  0.000  0.007  0.000  0.012  0.000  0.000  0.000  0.000  0.000  0.000  0.000  0.000  0.000  0.000  0.000  0.000  0.020
    3  0.000  0.012  0.000  0.007  0.000  0.000  0.000  0.000  0.000  0.000  0.000  0.000  0.000  0.000  0.000  0.000  0.020
    4  0.000  0.190  0.000  0.190  0.000  0.000  0.000  0.000  0.000  0.000  0.000  0.000  0.000  0.000  0.000  0.000  0.381
    5  0.000  0.001  0.000  0.001  0.000  0.000  0.000  0.000  0.000  0.001  0.000  0.008  0.000  0.008  0.000  0.001  0.020
tot    0.000  0.401  0.000  0.401  0.000  0.000  0.000  0.000  0.000  0.001  0.000  0.008  0.000  0.008  0.000  0.001  0.821
```

The filled states of r²SCAN, per eV and atom, summed from VASP's projections with a Gaussian of standard deviation 0.15 eV, and the two spectra in barns per eV and atom, are below. Rows with next to no filled states are left out.

| Binding energy (eV) | F s | F p | Sn s | Sn p | Sn d | Sn f | At 1.5 keV | At 6 keV |
| --- | --- | --- | --- | --- | --- | --- | --- | --- |
| -0.4 | 0.000 | 0.002 | 0.000 | 0.000 | 0.000 | 0.000 | 9.21 | 0.0693 |
| -0.2 | 0.000 | 0.057 | 0.000 | 0.000 | 0.001 | 0.000 | 39 | 0.293 |
| 0.0 | 0.000 | 0.470 | 0.000 | 0.001 | 0.005 | 0.003 | 99.5 | 0.746 |
| 0.2 | 0.000 | 1.090 | 0.000 | 0.003 | 0.010 | 0.009 | 163 | 1.22 |
| 0.4 | 0.001 | 1.104 | 0.000 | 0.003 | 0.010 | 0.009 | 193 | 1.47 |
| 0.6 | 0.001 | 0.987 | 0.000 | 0.002 | 0.010 | 0.010 | 205 | 1.65 |
| 0.8 | 0.001 | 1.062 | 0.002 | 0.003 | 0.015 | 0.013 | 228 | 2.06 |
| 1.0 | 0.002 | 1.088 | 0.005 | 0.004 | 0.028 | 0.014 | 255 | 2.69 |
| 1.2 | 0.004 | 0.862 | 0.010 | 0.008 | 0.035 | 0.010 | 263 | 3.21 |
| 1.4 | 0.005 | 0.733 | 0.012 | 0.014 | 0.029 | 0.009 | 247 | 3.35 |
| 1.6 | 0.005 | 0.781 | 0.010 | 0.020 | 0.016 | 0.013 | 229 | 3.26 |
| 1.8 | 0.005 | 0.863 | 0.011 | 0.022 | 0.013 | 0.014 | 226 | 3.19 |
| 2.0 | 0.005 | 1.025 | 0.009 | 0.023 | 0.015 | 0.016 | 233 | 3.18 |
| 2.2 | 0.003 | 0.976 | 0.006 | 0.020 | 0.015 | 0.016 | 242 | 3.28 |
| 2.4 | 0.006 | 0.925 | 0.012 | 0.023 | 0.021 | 0.011 | 253 | 3.59 |
| 2.6 | 0.009 | 0.939 | 0.014 | 0.028 | 0.025 | 0.007 | 247 | 3.7 |
| 2.8 | 0.006 | 0.597 | 0.007 | 0.022 | 0.021 | 0.003 | 213 | 3.36 |
| 3.0 | 0.004 | 0.397 | 0.004 | 0.026 | 0.016 | 0.002 | 182 | 3.17 |
| 3.2 | 0.007 | 0.484 | 0.008 | 0.046 | 0.013 | 0.004 | 173 | 3.4 |
| 3.4 | 0.007 | 0.448 | 0.009 | 0.049 | 0.014 | 0.003 | 161 | 3.34 |
| 3.6 | 0.004 | 0.272 | 0.005 | 0.032 | 0.014 | 0.002 | 123 | 2.56 |
| 3.8 | 0.001 | 0.105 | 0.001 | 0.013 | 0.006 | 0.001 | 74.7 | 1.54 |
| 4.0 | 0.000 | 0.053 | 0.000 | 0.007 | 0.004 | 0.000 | 46.3 | 0.97 |
| 4.2 | 0.001 | 0.056 | 0.002 | 0.009 | 0.003 | 0.001 | 48.3 | 1.1 |
| 4.4 | 0.002 | 0.148 | 0.006 | 0.025 | 0.007 | 0.003 | 65.3 | 1.57 |
| 4.6 | 0.002 | 0.164 | 0.005 | 0.029 | 0.007 | 0.003 | 70.2 | 1.72 |
| 4.8 | 0.001 | 0.096 | 0.001 | 0.019 | 0.003 | 0.002 | 60.8 | 1.55 |
| 5.0 | 0.000 | 0.118 | 0.000 | 0.028 | 0.001 | 0.003 | 57.2 | 1.59 |
| 5.2 | 0.000 | 0.176 | 0.002 | 0.042 | 0.000 | 0.005 | 61 | 1.85 |
| 5.4 | 0.001 | 0.124 | 0.008 | 0.027 | 0.001 | 0.003 | 63.5 | 2.13 |
| 5.6 | 0.003 | 0.092 | 0.024 | 0.013 | 0.002 | 0.001 | 68.8 | 2.57 |
| 5.8 | 0.005 | 0.113 | 0.041 | 0.012 | 0.004 | 0.001 | 76.3 | 3.05 |
| 6.0 | 0.004 | 0.093 | 0.035 | 0.010 | 0.002 | 0.001 | 80.8 | 3.38 |
| 6.2 | 0.005 | 0.117 | 0.046 | 0.013 | 0.002 | 0.002 | 85.1 | 3.7 |
| 6.4 | 0.006 | 0.125 | 0.056 | 0.011 | 0.003 | 0.002 | 83.9 | 3.74 |
| 6.6 | 0.004 | 0.077 | 0.036 | 0.007 | 0.001 | 0.001 | 74.6 | 3.42 |
| 6.8 | 0.004 | 0.076 | 0.040 | 0.005 | 0.001 | 0.001 | 70.8 | 3.34 |
| 7.0 | 0.005 | 0.098 | 0.055 | 0.005 | 0.002 | 0.001 | 71.9 | 3.46 |
| 7.2 | 0.004 | 0.073 | 0.045 | 0.002 | 0.001 | 0.000 | 64.9 | 3.15 |
| 7.4 | 0.003 | 0.059 | 0.039 | 0.001 | 0.001 | 0.000 | 47.6 | 2.33 |
| 7.6 | 0.001 | 0.019 | 0.013 | 0.000 | 0.000 | 0.000 | 25.4 | 1.25 |
| 7.8 | 0.000 | 0.002 | 0.001 | 0.000 | 0.000 | 0.000 | 8.72 | 0.43 |
| 17.4 | 0.000 | 0.000 | 0.000 | 0.000 | 0.001 | 0.000 | 115 | 1.66 |
| 17.6 | 0.014 | 0.000 | 0.000 | 0.000 | 0.033 | 0.000 | 466 | 6.73 |
| 17.8 | 0.113 | 0.002 | 0.001 | 0.000 | 0.262 | 0.000 | 1100 | 15.9 |
| 18.0 | 0.213 | 0.005 | 0.003 | 0.001 | 0.501 | 0.000 | 1570 | 22.7 |
| 18.2 | 0.151 | 0.005 | 0.004 | 0.001 | 0.375 | 0.000 | 1490 | 21.5 |
| 18.4 | 0.077 | 0.003 | 0.002 | 0.000 | 0.229 | 0.000 | 1100 | 15.8 |
| 18.6 | 0.038 | 0.001 | 0.001 | 0.000 | 0.159 | 0.000 | 869 | 12.2 |
| 18.8 | 0.037 | 0.002 | 0.000 | 0.001 | 0.189 | 0.000 | 1160 | 15.8 |
| 19.0 | 0.036 | 0.004 | 0.001 | 0.001 | 0.303 | 0.000 | 2620 | 35 |
| 19.2 | 0.042 | 0.008 | 0.002 | 0.001 | 1.388 | 0.000 | 5460 | 72.4 |
| 19.4 | 0.034 | 0.012 | 0.002 | 0.001 | 3.044 | 0.000 | 7450 | 98.6 |
| 19.6 | 0.015 | 0.008 | 0.001 | 0.001 | 1.929 | 0.000 | 6140 | 81.1 |
| 19.8 | 0.005 | 0.003 | 0.000 | 0.000 | 0.414 | 0.000 | 3030 | 40 |
| 20.0 | 0.001 | 0.001 | 0.000 | 0.000 | 0.042 | 0.000 | 910 | 12 |
| 20.2 | 0.000 | 0.000 | 0.000 | 0.000 | 0.002 | 0.000 | 173 | 2.29 |
| 20.6 | 0.003 | 0.000 | 0.000 | 0.000 | 0.000 | 0.000 | 99 | 2.15 |
| 20.8 | 0.092 | 0.001 | 0.000 | 0.004 | 0.000 | 0.002 | 348 | 7.6 |
| 21.0 | 0.569 | 0.005 | 0.000 | 0.025 | 0.000 | 0.010 | 693 | 15.1 |
| 21.2 | 0.744 | 0.006 | 0.000 | 0.033 | 0.001 | 0.013 | 767 | 16.8 |
| 21.4 | 0.208 | 0.002 | 0.000 | 0.009 | 0.000 | 0.003 | 477 | 10.4 |
| 21.6 | 0.013 | 0.000 | 0.000 | 0.001 | 0.000 | 0.000 | 198 | 4.19 |
| 21.8 | 0.007 | 0.000 | 0.000 | 0.000 | 0.003 | 0.000 | 230 | 4.24 |
| 22.0 | 0.116 | 0.003 | 0.005 | 0.000 | 0.049 | 0.000 | 643 | 11.5 |
| 22.2 | 0.496 | 0.012 | 0.021 | 0.001 | 0.218 | 0.000 | 1210 | 21.8 |
| 22.4 | 0.594 | 0.011 | 0.019 | 0.004 | 0.223 | 0.002 | 1470 | 27.1 |
| 22.6 | 0.621 | 0.003 | 0.005 | 0.015 | 0.070 | 0.005 | 1410 | 27.2 |
| 22.8 | 0.689 | 0.001 | 0.004 | 0.015 | 0.064 | 0.006 | 1390 | 27.2 |
| 23.0 | 0.696 | 0.001 | 0.008 | 0.008 | 0.121 | 0.003 | 1410 | 27.2 |
| 23.2 | 0.653 | 0.000 | 0.010 | 0.003 | 0.150 | 0.001 | 1210 | 22.9 |
| 23.4 | 0.237 | 0.000 | 0.004 | 0.001 | 0.060 | 0.000 | 717 | 13.4 |
| 23.6 | 0.019 | 0.000 | 0.000 | 0.000 | 0.005 | 0.000 | 262 | 4.89 |

The peaks at 1.5 keV are below. A peak's place in LAK is the energy that has the same share of the electrons above it.

| Phase | Binding energy (eV) | In LAK (eV) | Height (b/eV per atom) | Made of |
| --- | --- | --- | --- | --- |
| SnF4 | 1.2 ± <0.1 | 1.2 | 263 | F p 51%, Sn d 41% |
| SnF4 | 2.5 ± <0.1 | 2.5 | 254 | F p 52%, Sn d 31% |
| SnF4 | 6.3 ± <0.1 | 6.3 | 85.8 | Sn s 50%, F p 19%, Sn p 12% |
| SnF4 | 18.1 ± 0.3 | 18.4 | 1600 | Sn d 85%, F s 15% |
| SnF4 | 19.4 ± 0.2 | 19.6 | 7450 | Sn d 99% |
| SnF4 | 21.1 ± 0.6 | 21.7 | 784 | F s 97% |
| SnF4 | 22.4 ± 0.5 | 22.9 | 1470 | F s 58%, Sn d 41% |
| SnF4 | 23.0 ± 0.6 | 23.6 | 1410 | F s 71%, Sn d 28% |

### TiF4, a competing phase

In r²SCAN, on a 7×3×2 mesh, the highest filled level is at -2.4271 eV. The settings and the last cycles are below, and then, as a sample of VASP's projections, those of the highest filled band at the first k-point. The atoms are 48 F, 12 Ti, in that order.

```
ENCUT = 500
ISMEAR = 0
SIGMA = 0.03
METAGGA = R2SCAN
LORBIT = 1
RWIGS = 0.85 1.45

       N       E                     dE             d eps       ncg     rms          rms(c)
DAV:   8    -0.549085246923E+03    0.78283E-04   -0.25805E-04  9448   0.101E-01    0.160E-02
DAV:   9    -0.549085267786E+03   -0.20864E-04   -0.44375E-05  7296   0.673E-02
   1 F= -.54908527E+03 E0= -.54908527E+03  d E =-.341454E-38

band   240 # energy   -2.42788196 # occ.  2.00000000
ion      s     py     pz     px    dxy    dyz    dz2    dxz  x2-y2  fy3x2   fxyz   fyz2    fz3   fxz2   fzx2    fx3    tot
    1  0.000  0.000  0.001  0.010  0.000  0.000  0.000  0.000  0.000  0.000  0.000  0.000  0.000  0.000  0.000  0.000  0.011
    2  0.000  0.000  0.001  0.010  0.000  0.000  0.000  0.000  0.000  0.000  0.000  0.000  0.000  0.000  0.000  0.000  0.011
    3  0.000  0.000  0.001  0.010  0.000  0.000  0.000  0.000  0.000  0.000  0.000  0.000  0.000  0.000  0.000  0.000  0.011
    4  0.000  0.000  0.001  0.010  0.000  0.000  0.000  0.000  0.000  0.000  0.000  0.000  0.000  0.000  0.000  0.000  0.011
    5  0.000  0.000  0.019  0.001  0.000  0.000  0.000  0.000  0.000  0.000  0.000  0.000  0.000  0.000  0.000  0.000  0.021
    6  0.000  0.000  0.019  0.001  0.000  0.000  0.000  0.000  0.000  0.000  0.000  0.000  0.000  0.000  0.000  0.000  0.021
    7  0.000  0.000  0.019  0.001  0.000  0.000  0.000  0.000  0.000  0.000  0.000  0.000  0.000  0.000  0.000  0.000  0.021
    8  0.000  0.000  0.019  0.001  0.000  0.000  0.000  0.000  0.000  0.000  0.000  0.000  0.000  0.000  0.000  0.000  0.021
    9  0.000  0.000  0.003  0.007  0.000  0.000  0.000  0.000  0.000  0.000  0.000  0.000  0.000  0.000  0.000  0.000  0.010
   10  0.000  0.000  0.003  0.007  0.000  0.000  0.000  0.000  0.000  0.000  0.000  0.000  0.000  0.000  0.000  0.000  0.010
   11  0.000  0.000  0.003  0.007  0.000  0.000  0.000  0.000  0.000  0.000  0.000  0.000  0.000  0.000  0.000  0.000  0.010
   12  0.000  0.000  0.003  0.007  0.000  0.000  0.000  0.000  0.000  0.000  0.000  0.000  0.000  0.000  0.000  0.000  0.010
   13  0.000  0.000  0.000  0.000  0.000  0.000  0.000  0.000  0.000  0.000  0.000  0.000  0.000  0.000  0.000  0.000  0.001
   14  0.000  0.000  0.000  0.000  0.000  0.000  0.000  0.000  0.000  0.000  0.000  0.000  0.000  0.000  0.000  0.000  0.001
   15  0.000  0.000  0.000  0.000  0.000  0.000  0.000  0.000  0.000  0.000  0.000  0.000  0.000  0.000  0.000  0.000  0.001
   16  0.000  0.000  0.000  0.000  0.000  0.000  0.000  0.000  0.000  0.000  0.000  0.000  0.000  0.000  0.000  0.000  0.001
   17  0.000  0.000  0.000  0.001  0.000  0.000  0.000  0.000  0.000  0.000  0.000  0.000  0.000  0.000  0.000  0.000  0.001
   18  0.000  0.000  0.000  0.001  0.000  0.000  0.000  0.000  0.000  0.000  0.000  0.000  0.000  0.000  0.000  0.000  0.001
   19  0.000  0.000  0.000  0.001  0.000  0.000  0.000  0.000  0.000  0.000  0.000  0.000  0.000  0.000  0.000  0.000  0.001
   20  0.000  0.000  0.000  0.001  0.000  0.000  0.000  0.000  0.000  0.000  0.000  0.000  0.000  0.000  0.000  0.000  0.001
   21  0.000  0.000  0.001  0.000  0.000  0.000  0.000  0.000  0.000  0.000  0.000  0.000  0.000  0.000  0.000  0.000  0.002
   22  0.000  0.000  0.001  0.000  0.000  0.000  0.000  0.000  0.000  0.000  0.000  0.000  0.000  0.000  0.000  0.000  0.002
   23  0.000  0.000  0.001  0.000  0.000  0.000  0.000  0.000  0.000  0.000  0.000  0.000  0.000  0.000  0.000  0.000  0.002
   24  0.000  0.000  0.001  0.000  0.000  0.000  0.000  0.000  0.000  0.000  0.000  0.000  0.000  0.000  0.000  0.000  0.002
   25  0.000  0.000  0.009  0.040  0.000  0.000  0.000  0.000  0.000  0.000  0.000  0.000  0.000  0.000  0.000  0.000  0.049
   26  0.000  0.000  0.009  0.040  0.000  0.000  0.000  0.000  0.000  0.000  0.000  0.000  0.000  0.000  0.000  0.000  0.049
   27  0.000  0.000  0.009  0.040  0.000  0.000  0.000  0.000  0.000  0.000  0.000  0.000  0.000  0.000  0.000  0.000  0.049
   28  0.000  0.000  0.009  0.040  0.000  0.000  0.000  0.000  0.000  0.000  0.000  0.000  0.000  0.000  0.000  0.000  0.049
   29  0.000  0.000  0.049  0.008  0.000  0.000  0.000  0.000  0.000  0.000  0.000  0.000  0.000  0.000  0.000  0.000  0.057
   30  0.000  0.000  0.049  0.008  0.000  0.000  0.000  0.000  0.000  0.000  0.000  0.000  0.000  0.000  0.000  0.000  0.057
   31  0.000  0.000  0.049  0.008  0.000  0.000  0.000  0.000  0.000  0.000  0.000  0.000  0.000  0.000  0.000  0.000  0.057
   32  0.000  0.000  0.049  0.008  0.000  0.000  0.000  0.000  0.000  0.000  0.000  0.000  0.000  0.000  0.000  0.000  0.057
   33  0.000  0.000  0.001  0.000  0.000  0.000  0.000  0.000  0.000  0.000  0.000  0.000  0.000  0.000  0.000  0.000  0.001
   34  0.000  0.000  0.001  0.000  0.000  0.000  0.000  0.000  0.000  0.000  0.000  0.000  0.000  0.000  0.000  0.000  0.001
   35  0.000  0.000  0.001  0.000  0.000  0.000  0.000  0.000  0.000  0.000  0.000  0.000  0.000  0.000  0.000  0.000  0.001
   36  0.000  0.000  0.001  0.000  0.000  0.000  0.000  0.000  0.000  0.000  0.000  0.000  0.000  0.000  0.000  0.000  0.001
   37  0.000  0.000  0.003  0.020  0.000  0.000  0.000  0.000  0.000  0.000  0.000  0.000  0.000  0.000  0.000  0.000  0.023
   38  0.000  0.000  0.003  0.020  0.000  0.000  0.000  0.000  0.000  0.000  0.000  0.000  0.000  0.000  0.000  0.000  0.023
   39  0.000  0.000  0.003  0.020  0.000  0.000  0.000  0.000  0.000  0.000  0.000  0.000  0.000  0.000  0.000  0.000  0.023
   40  0.000  0.000  0.003  0.020  0.000  0.000  0.000  0.000  0.000  0.000  0.000  0.000  0.000  0.000  0.000  0.000  0.023
   41  0.000  0.000  0.005  0.009  0.000  0.000  0.000  0.000  0.000  0.000  0.000  0.000  0.000  0.000  0.000  0.000  0.013
   42  0.000  0.000  0.005  0.009  0.000  0.000  0.000  0.000  0.000  0.000  0.000  0.000  0.000  0.000  0.000  0.000  0.013
   43  0.000  0.000  0.005  0.009  0.000  0.000  0.000  0.000  0.000  0.000  0.000  0.000  0.000  0.000  0.000  0.000  0.013
   44  0.000  0.000  0.005  0.009  0.000  0.000  0.000  0.000  0.000  0.000  0.000  0.000  0.000  0.000  0.000  0.000  0.013
   45  0.000  0.000  0.013  0.003  0.000  0.000  0.000  0.000  0.000  0.000  0.000  0.000  0.000  0.000  0.000  0.000  0.017
   46  0.000  0.000  0.013  0.003  0.000  0.000  0.000  0.000  0.000  0.000  0.000  0.000  0.000  0.000  0.000  0.000  0.017
   47  0.000  0.000  0.013  0.003  0.000  0.000  0.000  0.000  0.000  0.000  0.000  0.000  0.000  0.000  0.000  0.000  0.017
   48  0.000  0.000  0.013  0.003  0.000  0.000  0.000  0.000  0.000  0.000  0.000  0.000  0.000  0.000  0.000  0.000  0.017
   49  0.000  0.000  0.000  0.001  0.000  0.000  0.000  0.000  0.000  0.000  0.000  0.000  0.000  0.001  0.000  0.000  0.002
   50  0.000  0.000  0.000  0.001  0.000  0.000  0.000  0.000  0.000  0.000  0.000  0.000  0.000  0.001  0.000  0.000  0.002
   51  0.000  0.000  0.000  0.001  0.000  0.000  0.000  0.000  0.000  0.000  0.000  0.000  0.000  0.001  0.000  0.000  0.002
   52  0.000  0.000  0.000  0.001  0.000  0.000  0.000  0.000  0.000  0.000  0.000  0.000  0.000  0.001  0.000  0.000  0.002
   53  0.000  0.000  0.000  0.000  0.000  0.000  0.000  0.000  0.000  0.000  0.000  0.000  0.000  0.000  0.000  0.000  0.001
   54  0.000  0.000  0.000  0.000  0.000  0.000  0.000  0.000  0.000  0.000  0.000  0.000  0.000  0.000  0.000  0.000  0.001
   55  0.000  0.000  0.000  0.000  0.000  0.000  0.000  0.000  0.000  0.000  0.000  0.000  0.000  0.000  0.000  0.000  0.001
   56  0.000  0.000  0.000  0.000  0.000  0.000  0.000  0.000  0.000  0.000  0.000  0.000  0.000  0.000  0.000  0.000  0.001
   57  0.000  0.000  0.000  0.000  0.000  0.000  0.000  0.000  0.000  0.000  0.000  0.000  0.000  0.000  0.000  0.000  0.001
   58  0.000  0.000  0.000  0.000  0.000  0.000  0.000  0.000  0.000  0.000  0.000  0.000  0.000  0.000  0.000  0.000  0.001
   59  0.000  0.000  0.000  0.000  0.000  0.000  0.000  0.000  0.000  0.000  0.000  0.000  0.000  0.000  0.000  0.000  0.001
   60  0.000  0.000  0.000  0.000  0.000  0.000  0.000  0.000  0.000  0.000  0.000  0.000  0.000  0.000  0.000  0.000  0.001
tot    0.001  0.000  0.421  0.403  0.000  0.000  0.001  0.001  0.000  0.000  0.000  0.000  0.002  0.004  0.001  0.001  0.834
```

In LAK, on a 7×3×2 mesh, the highest filled level is at -2.4028 eV. The settings and the last cycles are below, and then, as a sample of VASP's projections, those of the highest filled band at the first k-point. The atoms are 48 F, 12 Ti, in that order.

```
ENCUT = 500
ISMEAR = 0
SIGMA = 0.03
METAGGA = LAK
LORBIT = 1
RWIGS = 0.85 1.45

       N       E                     dE             d eps       ncg     rms          rms(c)
DAV:  10    -0.330836526483E+03   -0.34042E-03   -0.56069E-05  7296   0.707E-02    0.463E-03
DAV:  11    -0.330836561102E+03   -0.34619E-04   -0.44945E-05  7296   0.617E-02
   1 F= -.33083656E+03 E0= -.33083656E+03  d E =-.573973E-37

band   240 # energy   -2.40361923 # occ.  2.00000000
ion      s     py     pz     px    dxy    dyz    dz2    dxz  x2-y2  fy3x2   fxyz   fyz2    fz3   fxz2   fzx2    fx3    tot
    1  0.000  0.000  0.001  0.011  0.000  0.000  0.000  0.000  0.000  0.000  0.000  0.000  0.000  0.000  0.000  0.000  0.012
    2  0.000  0.000  0.001  0.011  0.000  0.000  0.000  0.000  0.000  0.000  0.000  0.000  0.000  0.000  0.000  0.000  0.012
    3  0.000  0.000  0.001  0.011  0.000  0.000  0.000  0.000  0.000  0.000  0.000  0.000  0.000  0.000  0.000  0.000  0.012
    4  0.000  0.000  0.001  0.011  0.000  0.000  0.000  0.000  0.000  0.000  0.000  0.000  0.000  0.000  0.000  0.000  0.012
    5  0.000  0.000  0.024  0.001  0.000  0.000  0.000  0.000  0.000  0.000  0.000  0.000  0.000  0.000  0.000  0.000  0.026
    6  0.000  0.000  0.024  0.001  0.000  0.000  0.000  0.000  0.000  0.000  0.000  0.000  0.000  0.000  0.000  0.000  0.026
    7  0.000  0.000  0.024  0.001  0.000  0.000  0.000  0.000  0.000  0.000  0.000  0.000  0.000  0.000  0.000  0.000  0.026
    8  0.000  0.000  0.024  0.001  0.000  0.000  0.000  0.000  0.000  0.000  0.000  0.000  0.000  0.000  0.000  0.000  0.026
    9  0.000  0.000  0.002  0.006  0.000  0.000  0.000  0.000  0.000  0.000  0.000  0.000  0.000  0.000  0.000  0.000  0.009
   10  0.000  0.000  0.002  0.006  0.000  0.000  0.000  0.000  0.000  0.000  0.000  0.000  0.000  0.000  0.000  0.000  0.009
   11  0.000  0.000  0.002  0.006  0.000  0.000  0.000  0.000  0.000  0.000  0.000  0.000  0.000  0.000  0.000  0.000  0.009
   12  0.000  0.000  0.002  0.006  0.000  0.000  0.000  0.000  0.000  0.000  0.000  0.000  0.000  0.000  0.000  0.000  0.009
   13  0.000  0.000  0.000  0.000  0.000  0.000  0.000  0.000  0.000  0.000  0.000  0.000  0.000  0.000  0.000  0.000  0.000
   14  0.000  0.000  0.000  0.000  0.000  0.000  0.000  0.000  0.000  0.000  0.000  0.000  0.000  0.000  0.000  0.000  0.000
   15  0.000  0.000  0.000  0.000  0.000  0.000  0.000  0.000  0.000  0.000  0.000  0.000  0.000  0.000  0.000  0.000  0.000
   16  0.000  0.000  0.000  0.000  0.000  0.000  0.000  0.000  0.000  0.000  0.000  0.000  0.000  0.000  0.000  0.000  0.000
   17  0.000  0.000  0.000  0.001  0.000  0.000  0.000  0.000  0.000  0.000  0.000  0.000  0.000  0.000  0.000  0.000  0.001
   18  0.000  0.000  0.000  0.001  0.000  0.000  0.000  0.000  0.000  0.000  0.000  0.000  0.000  0.000  0.000  0.000  0.001
   19  0.000  0.000  0.000  0.001  0.000  0.000  0.000  0.000  0.000  0.000  0.000  0.000  0.000  0.000  0.000  0.000  0.001
   20  0.000  0.000  0.000  0.001  0.000  0.000  0.000  0.000  0.000  0.000  0.000  0.000  0.000  0.000  0.000  0.000  0.001
   21  0.000  0.000  0.002  0.000  0.000  0.000  0.000  0.000  0.000  0.000  0.000  0.000  0.000  0.000  0.000  0.000  0.002
   22  0.000  0.000  0.002  0.000  0.000  0.000  0.000  0.000  0.000  0.000  0.000  0.000  0.000  0.000  0.000  0.000  0.002
   23  0.000  0.000  0.002  0.000  0.000  0.000  0.000  0.000  0.000  0.000  0.000  0.000  0.000  0.000  0.000  0.000  0.002
   24  0.000  0.000  0.002  0.000  0.000  0.000  0.000  0.000  0.000  0.000  0.000  0.000  0.000  0.000  0.000  0.000  0.002
   25  0.000  0.000  0.008  0.047  0.000  0.000  0.000  0.000  0.000  0.000  0.000  0.000  0.000  0.000  0.000  0.000  0.056
   26  0.000  0.000  0.008  0.047  0.000  0.000  0.000  0.000  0.000  0.000  0.000  0.000  0.000  0.000  0.000  0.000  0.056
   27  0.000  0.000  0.008  0.047  0.000  0.000  0.000  0.000  0.000  0.000  0.000  0.000  0.000  0.000  0.000  0.000  0.056
   28  0.000  0.000  0.008  0.047  0.000  0.000  0.000  0.000  0.000  0.000  0.000  0.000  0.000  0.000  0.000  0.000  0.056
   29  0.000  0.000  0.046  0.007  0.000  0.000  0.000  0.000  0.000  0.000  0.000  0.000  0.000  0.000  0.000  0.000  0.053
   30  0.000  0.000  0.046  0.007  0.000  0.000  0.000  0.000  0.000  0.000  0.000  0.000  0.000  0.000  0.000  0.000  0.053
   31  0.000  0.000  0.046  0.007  0.000  0.000  0.000  0.000  0.000  0.000  0.000  0.000  0.000  0.000  0.000  0.000  0.053
   32  0.000  0.000  0.046  0.007  0.000  0.000  0.000  0.000  0.000  0.000  0.000  0.000  0.000  0.000  0.000  0.000  0.053
   33  0.000  0.000  0.001  0.000  0.000  0.000  0.000  0.000  0.000  0.000  0.000  0.000  0.000  0.000  0.000  0.000  0.001
   34  0.000  0.000  0.001  0.000  0.000  0.000  0.000  0.000  0.000  0.000  0.000  0.000  0.000  0.000  0.000  0.000  0.001
   35  0.000  0.000  0.001  0.000  0.000  0.000  0.000  0.000  0.000  0.000  0.000  0.000  0.000  0.000  0.000  0.000  0.001
   36  0.000  0.000  0.001  0.000  0.000  0.000  0.000  0.000  0.000  0.000  0.000  0.000  0.000  0.000  0.000  0.000  0.001
   37  0.000  0.000  0.003  0.019  0.000  0.000  0.000  0.000  0.000  0.000  0.000  0.000  0.000  0.000  0.000  0.000  0.021
   38  0.000  0.000  0.003  0.019  0.000  0.000  0.000  0.000  0.000  0.000  0.000  0.000  0.000  0.000  0.000  0.000  0.021
   39  0.000  0.000  0.003  0.019  0.000  0.000  0.000  0.000  0.000  0.000  0.000  0.000  0.000  0.000  0.000  0.000  0.021
   40  0.000  0.000  0.003  0.019  0.000  0.000  0.000  0.000  0.000  0.000  0.000  0.000  0.000  0.000  0.000  0.000  0.021
   41  0.000  0.000  0.003  0.007  0.000  0.000  0.000  0.000  0.000  0.000  0.000  0.000  0.000  0.000  0.000  0.000  0.011
   42  0.000  0.000  0.003  0.007  0.000  0.000  0.000  0.000  0.000  0.000  0.000  0.000  0.000  0.000  0.000  0.000  0.011
   43  0.000  0.000  0.003  0.007  0.000  0.000  0.000  0.000  0.000  0.000  0.000  0.000  0.000  0.000  0.000  0.000  0.011
   44  0.000  0.000  0.003  0.007  0.000  0.000  0.000  0.000  0.000  0.000  0.000  0.000  0.000  0.000  0.000  0.000  0.011
   45  0.000  0.000  0.010  0.003  0.000  0.000  0.000  0.000  0.000  0.000  0.000  0.000  0.000  0.000  0.000  0.000  0.013
   46  0.000  0.000  0.010  0.003  0.000  0.000  0.000  0.000  0.000  0.000  0.000  0.000  0.000  0.000  0.000  0.000  0.013
   47  0.000  0.000  0.010  0.003  0.000  0.000  0.000  0.000  0.000  0.000  0.000  0.000  0.000  0.000  0.000  0.000  0.013
   48  0.000  0.000  0.010  0.003  0.000  0.000  0.000  0.000  0.000  0.000  0.000  0.000  0.000  0.000  0.000  0.000  0.013
   49  0.000  0.000  0.000  0.001  0.000  0.000  0.000  0.000  0.000  0.000  0.000  0.000  0.000  0.001  0.000  0.000  0.003
   50  0.000  0.000  0.000  0.001  0.000  0.000  0.000  0.000  0.000  0.000  0.000  0.000  0.000  0.001  0.000  0.000  0.003
   51  0.000  0.000  0.000  0.001  0.000  0.000  0.000  0.000  0.000  0.000  0.000  0.000  0.000  0.001  0.000  0.000  0.003
   52  0.000  0.000  0.000  0.001  0.000  0.000  0.000  0.000  0.000  0.000  0.000  0.000  0.000  0.001  0.000  0.000  0.003
   53  0.000  0.000  0.000  0.000  0.000  0.000  0.000  0.000  0.000  0.000  0.000  0.000  0.000  0.000  0.000  0.000  0.001
   54  0.000  0.000  0.000  0.000  0.000  0.000  0.000  0.000  0.000  0.000  0.000  0.000  0.000  0.000  0.000  0.000  0.001
   55  0.000  0.000  0.000  0.000  0.000  0.000  0.000  0.000  0.000  0.000  0.000  0.000  0.000  0.000  0.000  0.000  0.001
   56  0.000  0.000  0.000  0.000  0.000  0.000  0.000  0.000  0.000  0.000  0.000  0.000  0.000  0.000  0.000  0.000  0.001
   57  0.000  0.000  0.000  0.000  0.000  0.000  0.000  0.000  0.000  0.000  0.000  0.000  0.000  0.000  0.000  0.000  0.001
   58  0.000  0.000  0.000  0.000  0.000  0.000  0.000  0.000  0.000  0.000  0.000  0.000  0.000  0.000  0.000  0.000  0.001
   59  0.000  0.000  0.000  0.000  0.000  0.000  0.000  0.000  0.000  0.000  0.000  0.000  0.000  0.000  0.000  0.000  0.001
   60  0.000  0.000  0.000  0.000  0.000  0.000  0.000  0.000  0.000  0.000  0.000  0.000  0.000  0.000  0.000  0.000  0.001
tot    0.001  0.000  0.408  0.415  0.000  0.000  0.001  0.001  0.000  0.000  0.000  0.000  0.002  0.004  0.001  0.001  0.833
```

The filled states of r²SCAN, per eV and atom, summed from VASP's projections with a Gaussian of standard deviation 0.15 eV, and the two spectra in barns per eV and atom, are below. Rows with next to no filled states are left out.

| Binding energy (eV) | F s | F p | Ti s | Ti p | Ti d | Ti f | At 1.5 keV | At 6 keV |
| --- | --- | --- | --- | --- | --- | --- | --- | --- |
| -0.4 | 0.000 | 0.004 | 0.000 | 0.000 | 0.000 | 0.000 | 10.1 | 0.059 |
| -0.2 | 0.000 | 0.106 | 0.000 | 0.001 | 0.000 | 0.001 | 37 | 0.215 |
| 0.0 | 0.000 | 0.552 | 0.000 | 0.005 | 0.003 | 0.008 | 85.8 | 0.494 |
| 0.2 | 0.000 | 0.969 | 0.000 | 0.006 | 0.009 | 0.021 | 142 | 0.813 |
| 0.4 | 0.000 | 1.262 | 0.001 | 0.006 | 0.022 | 0.036 | 190 | 1.1 |
| 0.6 | 0.001 | 1.557 | 0.001 | 0.011 | 0.036 | 0.050 | 220 | 1.33 |
| 0.8 | 0.001 | 1.422 | 0.003 | 0.020 | 0.043 | 0.047 | 228 | 1.49 |
| 1.0 | 0.003 | 1.233 | 0.006 | 0.039 | 0.052 | 0.040 | 221 | 1.63 |
| 1.2 | 0.004 | 1.133 | 0.010 | 0.060 | 0.061 | 0.036 | 208 | 1.73 |
| 1.4 | 0.004 | 0.864 | 0.013 | 0.051 | 0.063 | 0.025 | 187 | 1.75 |
| 1.6 | 0.005 | 0.724 | 0.020 | 0.031 | 0.086 | 0.019 | 176 | 1.77 |
| 1.8 | 0.006 | 0.882 | 0.022 | 0.032 | 0.135 | 0.019 | 179 | 1.8 |
| 2.0 | 0.006 | 0.916 | 0.016 | 0.037 | 0.149 | 0.017 | 174 | 1.65 |
| 2.2 | 0.004 | 0.724 | 0.009 | 0.029 | 0.113 | 0.011 | 149 | 1.31 |
| 2.4 | 0.002 | 0.592 | 0.004 | 0.019 | 0.091 | 0.007 | 120 | 0.95 |
| 2.6 | 0.001 | 0.482 | 0.002 | 0.014 | 0.080 | 0.005 | 102 | 0.739 |
| 2.8 | 0.001 | 0.492 | 0.001 | 0.020 | 0.080 | 0.006 | 98.1 | 0.722 |
| 3.0 | 0.001 | 0.515 | 0.003 | 0.024 | 0.086 | 0.007 | 106 | 0.905 |
| 3.2 | 0.001 | 0.505 | 0.012 | 0.034 | 0.088 | 0.009 | 122 | 1.3 |
| 3.4 | 0.003 | 0.616 | 0.036 | 0.033 | 0.155 | 0.006 | 137 | 1.7 |
| 3.6 | 0.004 | 0.619 | 0.037 | 0.022 | 0.196 | 0.003 | 127 | 1.66 |
| 3.8 | 0.001 | 0.293 | 0.015 | 0.012 | 0.098 | 0.003 | 91.1 | 1.18 |
| 4.0 | 0.000 | 0.202 | 0.011 | 0.013 | 0.057 | 0.004 | 58 | 0.759 |
| 4.2 | 0.000 | 0.114 | 0.007 | 0.007 | 0.033 | 0.002 | 41.7 | 0.583 |
| 4.4 | 0.000 | 0.152 | 0.014 | 0.003 | 0.054 | 0.001 | 37 | 0.565 |
| 4.6 | 0.000 | 0.159 | 0.015 | 0.002 | 0.058 | 0.001 | 30.4 | 0.481 |
| 4.8 | 0.000 | 0.035 | 0.003 | 0.000 | 0.013 | 0.000 | 16.4 | 0.262 |
| 5.0 | 0.000 | 0.001 | 0.000 | 0.000 | 0.001 | 0.000 | 5.1 | 0.0817 |
| 20.0 | 0.008 | 0.000 | 0.000 | 0.001 | 0.000 | 0.000 | 167 | 3.52 |
| 20.2 | 0.176 | 0.000 | 0.001 | 0.015 | 0.005 | 0.005 | 578 | 12.2 |
| 20.4 | 0.867 | 0.002 | 0.007 | 0.070 | 0.028 | 0.025 | 1190 | 25.1 |
| 20.6 | 1.320 | 0.004 | 0.015 | 0.095 | 0.050 | 0.036 | 1480 | 31.4 |
| 20.8 | 0.740 | 0.002 | 0.012 | 0.046 | 0.032 | 0.019 | 1210 | 25.7 |
| 21.0 | 0.270 | 0.001 | 0.004 | 0.007 | 0.015 | 0.003 | 875 | 18.6 |
| 21.2 | 0.593 | 0.001 | 0.008 | 0.002 | 0.037 | 0.002 | 867 | 18.5 |
| 21.4 | 0.696 | 0.001 | 0.011 | 0.010 | 0.035 | 0.004 | 956 | 20.4 |
| 21.6 | 0.602 | 0.000 | 0.010 | 0.023 | 0.015 | 0.008 | 906 | 19.3 |
| 21.8 | 0.456 | 0.000 | 0.009 | 0.020 | 0.008 | 0.006 | 767 | 16.4 |
| 22.0 | 0.421 | 0.000 | 0.012 | 0.009 | 0.012 | 0.003 | 610 | 13.1 |
| 22.2 | 0.287 | 0.000 | 0.010 | 0.003 | 0.010 | 0.001 | 408 | 8.77 |
| 22.4 | 0.062 | 0.000 | 0.002 | 0.000 | 0.002 | 0.000 | 192 | 4.12 |
| 22.6 | 0.003 | 0.000 | 0.000 | 0.000 | 0.000 | 0.000 | 55.9 | 1.2 |
| 32.2 | 0.000 | 0.000 | 0.000 | 0.004 | 0.000 | 0.000 | 220 | 3.1 |
| 32.4 | 0.002 | 0.001 | 0.000 | 0.136 | 0.000 | 0.000 | 935 | 13.2 |
| 32.6 | 0.020 | 0.008 | 0.000 | 1.201 | 0.000 | 0.000 | 2270 | 32.1 |
| 32.8 | 0.057 | 0.018 | 0.000 | 2.706 | 0.001 | 0.001 | 3140 | 44.4 |
| 33.0 | 0.036 | 0.010 | 0.000 | 1.472 | 0.001 | 0.001 | 2460 | 34.8 |
| 33.2 | 0.005 | 0.001 | 0.000 | 0.175 | 0.000 | 0.000 | 1090 | 15.4 |
| 33.4 | 0.000 | 0.000 | 0.000 | 0.004 | 0.000 | 0.000 | 268 | 3.8 |

The peaks at 1.5 keV are below. A peak's place in LAK is the energy that has the same share of the electrons above it.

| Phase | Binding energy (eV) | In LAK (eV) | Height (b/eV per atom) | Made of |
| --- | --- | --- | --- | --- |
| TiF4 | 0.8 ± <0.1 | 0.8 | 228 | F p 90% |
| TiF4 | 3.4 ± <0.1 | 3.4 | 137 | F p 61%, Ti s 15%, Ti p 12% |
| TiF4 | 20.6 ± 0.6 | 21.2 | 1480 | F s 97% |
| TiF4 | 21.4 ± 0.7 | 22.1 | 956 | F s 98% |
| TiF4 | 32.8 ± 0.5 | 33.3 | 3140 | Ti p 98% |

### ZrF4, a competing phase

In r²SCAN, on a 4×4×4 mesh, the highest filled level is at 0.8010 eV. The settings and the last cycles are below, and then, as a sample of VASP's projections, those of the highest filled band at the first k-point. The atoms are 32 F, 8 Zr, in that order.

```
ENCUT = 500
ISMEAR = 0
SIGMA = 0.03
METAGGA = R2SCAN
LORBIT = 1
RWIGS = 0.85 1.45

       N       E                     dE             d eps       ncg     rms          rms(c)
DAV:   7    -0.457916355872E+03    0.42696E-04   -0.80104E-05  5992   0.473E-02    0.194E-02
DAV:   8    -0.457916361923E+03   -0.60509E-05   -0.32146E-05  5456   0.376E-02
   1 F= -.45791636E+03 E0= -.45791636E+03  d E =-.567138E-12

band   160 # energy    0.54218639 # occ.  2.00000000
ion      s     py     pz     px    dxy    dyz    dz2    dxz  x2-y2  fy3x2   fxyz   fyz2    fz3   fxz2   fzx2    fx3    tot
    1  0.000  0.000  0.005  0.000  0.000  0.000  0.000  0.000  0.000  0.000  0.000  0.000  0.000  0.000  0.000  0.000  0.005
    2  0.000  0.001  0.007  0.010  0.000  0.000  0.000  0.000  0.000  0.000  0.000  0.000  0.000  0.000  0.000  0.000  0.018
    3  0.000  0.006  0.002  0.025  0.000  0.000  0.000  0.000  0.000  0.000  0.000  0.000  0.000  0.000  0.000  0.000  0.032
    4  0.000  0.001  0.007  0.010  0.000  0.000  0.000  0.000  0.000  0.000  0.000  0.000  0.000  0.000  0.000  0.000  0.018
    5  0.000  0.051  0.003  0.003  0.000  0.000  0.000  0.000  0.000  0.000  0.000  0.000  0.000  0.000  0.000  0.000  0.057
    6  0.000  0.007  0.004  0.001  0.000  0.000  0.000  0.000  0.000  0.000  0.000  0.000  0.000  0.000  0.000  0.000  0.011
    7  0.000  0.073  0.000  0.037  0.000  0.000  0.000  0.000  0.000  0.000  0.000  0.000  0.000  0.000  0.000  0.000  0.111
    8  0.000  0.051  0.003  0.003  0.000  0.000  0.000  0.000  0.000  0.000  0.000  0.000  0.000  0.000  0.000  0.000  0.057
    9  0.000  0.000  0.001  0.000  0.000  0.000  0.000  0.000  0.000  0.000  0.000  0.000  0.000  0.000  0.000  0.000  0.001
   10  0.000  0.006  0.002  0.025  0.000  0.000  0.000  0.000  0.000  0.000  0.000  0.000  0.000  0.000  0.000  0.000  0.032
   11  0.000  0.019  0.000  0.038  0.000  0.000  0.000  0.000  0.000  0.000  0.000  0.000  0.000  0.000  0.000  0.000  0.057
   12  0.000  0.006  0.002  0.025  0.000  0.000  0.000  0.000  0.000  0.000  0.000  0.000  0.000  0.000  0.000  0.000  0.032
   13  0.000  0.051  0.003  0.003  0.000  0.000  0.000  0.000  0.000  0.000  0.000  0.000  0.000  0.000  0.000  0.000  0.057
   14  0.000  0.019  0.000  0.038  0.000  0.000  0.000  0.000  0.000  0.000  0.000  0.000  0.000  0.000  0.000  0.000  0.057
   15  0.000  0.000  0.001  0.000  0.000  0.000  0.000  0.000  0.000  0.000  0.000  0.000  0.000  0.000  0.000  0.000  0.001
   16  0.000  0.007  0.004  0.001  0.000  0.000  0.000  0.000  0.000  0.000  0.000  0.000  0.000  0.000  0.000  0.000  0.011
   17  0.000  0.051  0.003  0.003  0.000  0.000  0.000  0.000  0.000  0.000  0.000  0.000  0.000  0.000  0.000  0.000  0.057
   18  0.000  0.001  0.007  0.010  0.000  0.000  0.000  0.000  0.000  0.000  0.000  0.000  0.000  0.000  0.000  0.000  0.018
   19  0.000  0.000  0.001  0.000  0.000  0.000  0.000  0.000  0.000  0.000  0.000  0.000  0.000  0.000  0.000  0.000  0.001
   20  0.000  0.000  0.000  0.000  0.000  0.000  0.000  0.000  0.000  0.000  0.000  0.000  0.000  0.000  0.000  0.000  0.000
   21  0.000  0.000  0.003  0.000  0.000  0.000  0.000  0.000  0.000  0.000  0.000  0.000  0.000  0.000  0.000  0.000  0.003
   22  0.000  0.000  0.000  0.000  0.000  0.000  0.000  0.000  0.000  0.000  0.000  0.000  0.000  0.000  0.000  0.000  0.000
   23  0.000  0.000  0.000  0.000  0.000  0.000  0.000  0.000  0.000  0.000  0.000  0.000  0.000  0.000  0.000  0.000  0.000
   24  0.000  0.006  0.002  0.025  0.000  0.000  0.000  0.000  0.000  0.000  0.000  0.000  0.000  0.000  0.000  0.000  0.032
   25  0.000  0.000  0.001  0.000  0.000  0.000  0.000  0.000  0.000  0.000  0.000  0.000  0.000  0.000  0.000  0.000  0.001
   26  0.000  0.007  0.004  0.001  0.000  0.000  0.000  0.000  0.000  0.000  0.000  0.000  0.000  0.000  0.000  0.000  0.011
   27  0.000  0.000  0.003  0.000  0.000  0.000  0.000  0.000  0.000  0.000  0.000  0.000  0.000  0.000  0.000  0.000  0.003
   28  0.000  0.073  0.000  0.037  0.000  0.000  0.000  0.000  0.000  0.000  0.000  0.000  0.000  0.000  0.000  0.000  0.111
   29  0.000  0.007  0.004  0.001  0.000  0.000  0.000  0.000  0.000  0.000  0.000  0.000  0.000  0.000  0.000  0.000  0.011
   30  0.000  0.000  0.000  0.000  0.000  0.000  0.000  0.000  0.000  0.000  0.000  0.000  0.000  0.000  0.000  0.000  0.000
   31  0.000  0.001  0.007  0.010  0.000  0.000  0.000  0.000  0.000  0.000  0.000  0.000  0.000  0.000  0.000  0.000  0.018
   32  0.000  0.000  0.005  0.000  0.000  0.000  0.000  0.000  0.000  0.000  0.000  0.000  0.000  0.000  0.000  0.000  0.005
   33  0.000  0.000  0.000  0.000  0.000  0.000  0.000  0.000  0.000  0.000  0.000  0.000  0.000  0.000  0.000  0.000  0.001
   34  0.000  0.000  0.000  0.000  0.000  0.000  0.000  0.000  0.000  0.000  0.000  0.000  0.000  0.000  0.000  0.000  0.001
   35  0.000  0.000  0.000  0.000  0.000  0.000  0.000  0.000  0.000  0.000  0.000  0.000  0.000  0.000  0.000  0.000  0.001
   36  0.000  0.000  0.000  0.000  0.000  0.000  0.000  0.000  0.000  0.000  0.000  0.000  0.000  0.000  0.000  0.000  0.002
   37  0.000  0.000  0.000  0.000  0.000  0.000  0.000  0.000  0.000  0.000  0.000  0.000  0.000  0.000  0.000  0.000  0.001
   38  0.000  0.000  0.000  0.000  0.000  0.000  0.000  0.000  0.000  0.000  0.000  0.000  0.000  0.000  0.000  0.000  0.002
   39  0.000  0.000  0.000  0.000  0.000  0.000  0.000  0.000  0.000  0.000  0.000  0.000  0.000  0.000  0.000  0.000  0.002
   40  0.000  0.000  0.000  0.000  0.000  0.000  0.000  0.000  0.000  0.000  0.000  0.000  0.000  0.000  0.000  0.000  0.002
tot    0.000  0.443  0.082  0.306  0.002  0.000  0.000  0.000  0.002  0.002  0.000  0.001  0.000  0.000  0.000  0.001  0.841
```

In LAK, on a 4×4×4 mesh, the highest filled level is at 0.8724 eV. The settings and the last cycles are below, and then, as a sample of VASP's projections, those of the highest filled band at the first k-point. The atoms are 32 F, 8 Zr, in that order.

```
ENCUT = 500
ISMEAR = 0
SIGMA = 0.03
METAGGA = LAK
LORBIT = 1
RWIGS = 0.85 1.45

       N       E                     dE             d eps       ncg     rms          rms(c)
DAV:   8    -0.987538348358E+02    0.24047E-03   -0.11938E-03 10080   0.152E-01    0.689E-03
DAV:   9    -0.987538042711E+02    0.30565E-04   -0.41385E-05  5464   0.421E-02
   1 F= -.98753804E+02 E0= -.98753804E+02  d E =-.212679E-11

band   160 # energy    0.60806628 # occ.  2.00000000
ion      s     py     pz     px    dxy    dyz    dz2    dxz  x2-y2  fy3x2   fxyz   fyz2    fz3   fxz2   fzx2    fx3    tot
    1  0.000  0.000  0.005  0.000  0.000  0.000  0.000  0.000  0.000  0.000  0.000  0.000  0.000  0.000  0.000  0.000  0.005
    2  0.000  0.002  0.007  0.006  0.000  0.000  0.000  0.000  0.000  0.000  0.000  0.000  0.000  0.000  0.000  0.000  0.015
    3  0.000  0.005  0.002  0.031  0.000  0.000  0.000  0.000  0.000  0.000  0.000  0.000  0.000  0.000  0.000  0.000  0.037
    4  0.000  0.002  0.007  0.006  0.000  0.000  0.000  0.000  0.000  0.000  0.000  0.000  0.000  0.000  0.000  0.000  0.015
    5  0.000  0.045  0.003  0.004  0.000  0.000  0.000  0.000  0.000  0.000  0.000  0.000  0.000  0.000  0.000  0.000  0.052
    6  0.000  0.010  0.004  0.001  0.000  0.000  0.000  0.000  0.000  0.000  0.000  0.000  0.000  0.000  0.000  0.000  0.015
    7  0.000  0.055  0.000  0.030  0.000  0.000  0.000  0.000  0.000  0.000  0.000  0.000  0.000  0.000  0.000  0.000  0.085
    8  0.000  0.045  0.003  0.004  0.000  0.000  0.000  0.000  0.000  0.000  0.000  0.000  0.000  0.000  0.000  0.000  0.052
    9  0.000  0.000  0.000  0.000  0.000  0.000  0.000  0.000  0.000  0.000  0.000  0.000  0.000  0.000  0.000  0.000  0.000
   10  0.000  0.005  0.002  0.031  0.000  0.000  0.000  0.000  0.000  0.000  0.000  0.000  0.000  0.000  0.000  0.000  0.037
   11  0.000  0.027  0.000  0.057  0.000  0.000  0.000  0.000  0.000  0.000  0.000  0.000  0.000  0.000  0.000  0.000  0.083
   12  0.000  0.005  0.002  0.031  0.000  0.000  0.000  0.000  0.000  0.000  0.000  0.000  0.000  0.000  0.000  0.000  0.037
   13  0.000  0.045  0.003  0.004  0.000  0.000  0.000  0.000  0.000  0.000  0.000  0.000  0.000  0.000  0.000  0.000  0.052
   14  0.000  0.027  0.000  0.057  0.000  0.000  0.000  0.000  0.000  0.000  0.000  0.000  0.000  0.000  0.000  0.000  0.083
   15  0.000  0.000  0.000  0.000  0.000  0.000  0.000  0.000  0.000  0.000  0.000  0.000  0.000  0.000  0.000  0.000  0.000
   16  0.000  0.010  0.004  0.001  0.000  0.000  0.000  0.000  0.000  0.000  0.000  0.000  0.000  0.000  0.000  0.000  0.015
   17  0.000  0.045  0.003  0.004  0.000  0.000  0.000  0.000  0.000  0.000  0.000  0.000  0.000  0.000  0.000  0.000  0.052
   18  0.000  0.002  0.007  0.006  0.000  0.000  0.000  0.000  0.000  0.000  0.000  0.000  0.000  0.000  0.000  0.000  0.015
   19  0.000  0.000  0.001  0.000  0.000  0.000  0.000  0.000  0.000  0.000  0.000  0.000  0.000  0.000  0.000  0.000  0.001
   20  0.000  0.000  0.000  0.000  0.000  0.000  0.000  0.000  0.000  0.000  0.000  0.000  0.000  0.000  0.000  0.000  0.000
   21  0.000  0.000  0.002  0.000  0.000  0.000  0.000  0.000  0.000  0.000  0.000  0.000  0.000  0.000  0.000  0.000  0.002
   22  0.000  0.000  0.000  0.000  0.000  0.000  0.000  0.000  0.000  0.000  0.000  0.000  0.000  0.000  0.000  0.000  0.000
   23  0.000  0.000  0.000  0.000  0.000  0.000  0.000  0.000  0.000  0.000  0.000  0.000  0.000  0.000  0.000  0.000  0.000
   24  0.000  0.005  0.002  0.031  0.000  0.000  0.000  0.000  0.000  0.000  0.000  0.000  0.000  0.000  0.000  0.000  0.037
   25  0.000  0.000  0.001  0.000  0.000  0.000  0.000  0.000  0.000  0.000  0.000  0.000  0.000  0.000  0.000  0.000  0.001
   26  0.000  0.010  0.004  0.001  0.000  0.000  0.000  0.000  0.000  0.000  0.000  0.000  0.000  0.000  0.000  0.000  0.015
   27  0.000  0.000  0.002  0.000  0.000  0.000  0.000  0.000  0.000  0.000  0.000  0.000  0.000  0.000  0.000  0.000  0.002
   28  0.000  0.055  0.000  0.030  0.000  0.000  0.000  0.000  0.000  0.000  0.000  0.000  0.000  0.000  0.000  0.000  0.085
   29  0.000  0.010  0.004  0.001  0.000  0.000  0.000  0.000  0.000  0.000  0.000  0.000  0.000  0.000  0.000  0.000  0.015
   30  0.000  0.000  0.000  0.000  0.000  0.000  0.000  0.000  0.000  0.000  0.000  0.000  0.000  0.000  0.000  0.000  0.000
   31  0.000  0.002  0.007  0.006  0.000  0.000  0.000  0.000  0.000  0.000  0.000  0.000  0.000  0.000  0.000  0.000  0.015
   32  0.000  0.000  0.005  0.000  0.000  0.000  0.000  0.000  0.000  0.000  0.000  0.000  0.000  0.000  0.000  0.000  0.005
   33  0.000  0.000  0.000  0.000  0.000  0.000  0.000  0.000  0.000  0.000  0.000  0.000  0.000  0.000  0.000  0.000  0.002
   34  0.000  0.000  0.000  0.000  0.000  0.000  0.000  0.000  0.000  0.000  0.000  0.000  0.000  0.000  0.000  0.000  0.002
   35  0.000  0.000  0.000  0.000  0.000  0.000  0.000  0.000  0.000  0.000  0.000  0.000  0.000  0.000  0.000  0.000  0.002
   36  0.000  0.000  0.000  0.000  0.000  0.000  0.000  0.000  0.000  0.000  0.000  0.000  0.000  0.000  0.000  0.000  0.001
   37  0.000  0.000  0.000  0.000  0.000  0.000  0.000  0.000  0.000  0.000  0.000  0.000  0.000  0.000  0.000  0.000  0.002
   38  0.000  0.000  0.000  0.000  0.000  0.000  0.000  0.000  0.000  0.000  0.000  0.000  0.000  0.000  0.000  0.000  0.001
   39  0.000  0.000  0.000  0.000  0.000  0.000  0.000  0.000  0.000  0.000  0.000  0.000  0.000  0.000  0.000  0.000  0.001
   40  0.000  0.000  0.000  0.000  0.000  0.000  0.000  0.000  0.000  0.000  0.000  0.000  0.000  0.000  0.000  0.000  0.001
tot    0.000  0.410  0.080  0.340  0.002  0.000  0.000  0.000  0.002  0.001  0.000  0.001  0.000  0.000  0.000  0.002  0.840
```

The filled states of r²SCAN, per eV and atom, summed from VASP's projections with a Gaussian of standard deviation 0.15 eV, and the two spectra in barns per eV and atom, are below. Rows with next to no filled states are left out.

| Binding energy (eV) | F s | F p | Zr s | Zr p | Zr d | Zr f | At 1.5 keV | At 6 keV |
| --- | --- | --- | --- | --- | --- | --- | --- | --- |
| -0.4 | 0.000 | 0.001 | 0.000 | 0.000 | 0.000 | 0.000 | 3.05 | 0.0183 |
| -0.2 | 0.000 | 0.028 | 0.000 | 0.000 | 0.000 | 0.000 | 11.9 | 0.0721 |
| 0.0 | 0.000 | 0.169 | 0.000 | 0.000 | 0.002 | 0.001 | 29.8 | 0.184 |
| 0.2 | 0.000 | 0.339 | 0.000 | 0.001 | 0.003 | 0.002 | 55.5 | 0.353 |
| 0.4 | 0.000 | 0.489 | 0.000 | 0.001 | 0.003 | 0.002 | 90.4 | 0.599 |
| 0.6 | 0.001 | 0.843 | 0.000 | 0.003 | 0.007 | 0.004 | 136 | 0.94 |
| 0.8 | 0.001 | 1.159 | 0.001 | 0.006 | 0.014 | 0.007 | 181 | 1.29 |
| 1.0 | 0.002 | 1.311 | 0.001 | 0.007 | 0.019 | 0.011 | 207 | 1.51 |
| 1.2 | 0.002 | 1.295 | 0.001 | 0.007 | 0.020 | 0.013 | 208 | 1.55 |
| 1.4 | 0.002 | 1.103 | 0.001 | 0.006 | 0.020 | 0.013 | 188 | 1.46 |
| 1.6 | 0.003 | 0.850 | 0.002 | 0.006 | 0.017 | 0.011 | 160 | 1.33 |
| 1.8 | 0.003 | 0.705 | 0.002 | 0.007 | 0.016 | 0.011 | 140 | 1.26 |
| 2.0 | 0.003 | 0.630 | 0.002 | 0.008 | 0.016 | 0.012 | 135 | 1.36 |
| 2.2 | 0.003 | 0.665 | 0.002 | 0.014 | 0.018 | 0.014 | 150 | 1.73 |
| 2.4 | 0.003 | 0.778 | 0.002 | 0.027 | 0.026 | 0.016 | 177 | 2.3 |
| 2.6 | 0.003 | 0.823 | 0.003 | 0.038 | 0.037 | 0.016 | 200 | 2.79 |
| 2.8 | 0.003 | 0.777 | 0.004 | 0.037 | 0.047 | 0.014 | 207 | 2.97 |
| 3.0 | 0.003 | 0.703 | 0.006 | 0.031 | 0.054 | 0.011 | 200 | 2.88 |
| 3.2 | 0.003 | 0.617 | 0.007 | 0.025 | 0.059 | 0.009 | 191 | 2.72 |
| 3.4 | 0.003 | 0.600 | 0.009 | 0.021 | 0.073 | 0.008 | 192 | 2.66 |
| 3.6 | 0.002 | 0.628 | 0.011 | 0.017 | 0.096 | 0.007 | 200 | 2.68 |
| 3.8 | 0.002 | 0.633 | 0.012 | 0.014 | 0.116 | 0.007 | 209 | 2.75 |
| 4.0 | 0.002 | 0.629 | 0.015 | 0.010 | 0.126 | 0.006 | 214 | 2.89 |
| 4.2 | 0.002 | 0.617 | 0.025 | 0.007 | 0.124 | 0.004 | 206 | 2.99 |
| 4.4 | 0.002 | 0.559 | 0.028 | 0.005 | 0.114 | 0.003 | 172 | 2.63 |
| 4.6 | 0.001 | 0.284 | 0.014 | 0.002 | 0.061 | 0.001 | 108 | 1.69 |
| 4.8 | 0.000 | 0.046 | 0.002 | 0.000 | 0.010 | 0.000 | 45.4 | 0.711 |
| 5.0 | 0.000 | 0.002 | 0.000 | 0.000 | 0.000 | 0.000 | 11.7 | 0.183 |
| 20.2 | 0.000 | 0.000 | 0.000 | 0.000 | 0.000 | 0.000 | 53.3 | 1.3 |
| 20.4 | 0.024 | 0.000 | 0.000 | 0.006 | 0.000 | 0.000 | 248 | 6.06 |
| 20.6 | 0.254 | 0.000 | 0.000 | 0.065 | 0.001 | 0.001 | 690 | 16.7 |
| 20.8 | 0.712 | 0.000 | 0.000 | 0.166 | 0.004 | 0.003 | 1210 | 29.1 |
| 21.0 | 0.843 | 0.001 | 0.001 | 0.162 | 0.008 | 0.005 | 1470 | 34.8 |
| 21.2 | 0.738 | 0.001 | 0.001 | 0.102 | 0.011 | 0.005 | 1460 | 33.9 |
| 21.4 | 0.767 | 0.001 | 0.002 | 0.064 | 0.015 | 0.006 | 1420 | 32.1 |
| 21.6 | 0.920 | 0.001 | 0.004 | 0.053 | 0.020 | 0.006 | 1370 | 30.5 |
| 21.8 | 0.736 | 0.001 | 0.006 | 0.032 | 0.016 | 0.004 | 1170 | 25.9 |
| 22.0 | 0.482 | 0.001 | 0.007 | 0.019 | 0.010 | 0.002 | 868 | 19.2 |
| 22.2 | 0.353 | 0.001 | 0.007 | 0.013 | 0.006 | 0.001 | 585 | 13 |
| 22.4 | 0.195 | 0.000 | 0.005 | 0.005 | 0.003 | 0.000 | 340 | 7.57 |
| 22.6 | 0.050 | 0.000 | 0.001 | 0.001 | 0.001 | 0.000 | 150 | 3.34 |
| 22.8 | 0.005 | 0.000 | 0.000 | 0.000 | 0.000 | 0.000 | 44.9 | 1 |
| 25.4 | 0.000 | 0.000 | 0.000 | 0.003 | 0.000 | 0.000 | 146 | 4.8 |
| 25.6 | 0.001 | 0.001 | 0.000 | 0.089 | 0.000 | 0.000 | 566 | 18.6 |
| 25.8 | 0.016 | 0.007 | 0.000 | 0.558 | 0.000 | 0.000 | 1340 | 43.9 |
| 26.0 | 0.054 | 0.011 | 0.000 | 1.056 | 0.000 | 0.000 | 2100 | 68.5 |
| 26.2 | 0.097 | 0.009 | 0.000 | 1.038 | 0.000 | 0.000 | 2470 | 79.8 |
| 26.4 | 0.145 | 0.007 | 0.000 | 1.048 | 0.000 | 0.000 | 2410 | 77.3 |
| 26.6 | 0.147 | 0.004 | 0.000 | 0.883 | 0.000 | 0.000 | 1900 | 60.7 |
| 26.8 | 0.058 | 0.001 | 0.000 | 0.325 | 0.000 | 0.000 | 1070 | 34.1 |
| 27.0 | 0.006 | 0.000 | 0.000 | 0.034 | 0.000 | 0.000 | 388 | 12.4 |
| 27.2 | 0.000 | 0.000 | 0.000 | 0.001 | 0.000 | 0.000 | 85.2 | 2.71 |

The peaks at 1.5 keV are below. A peak's place in LAK is the energy that has the same share of the electrons above it.

| Phase | Binding energy (eV) | In LAK (eV) | Height (b/eV per atom) | Made of |
| --- | --- | --- | --- | --- |
| ZrF4 | 1.1 ± <0.1 | 1.1 | 210 | F p 87% |
| ZrF4 | 2.8 ± <0.1 | 2.8 | 207 | F p 55%, Zr p 25%, Zr d 16% |
| ZrF4 | 4.0 ± <0.1 | 4.0 | 214 | F p 43%, Zr d 40% |
| ZrF4 | 21.1 ± 0.6 | 21.7 | 1480 | F s 80%, Zr p 19% |
| ZrF4 | 26.3 ± 0.3 | 26.6 | 2490 | Zr p 93% |

### FeF3, a competing phase

In r²SCAN, on a 7×7×6 mesh, the highest filled level is at 0.6004 eV. The settings and the last cycles are below, and then, as a sample of VASP's projections, those of the highest filled band of spin up at the first k-point. The atoms are 6 F, 2 Fe, in that order.

```
ENCUT = 500
ISMEAR = 0
SIGMA = 0.03
ISPIN = 2
METAGGA = R2SCAN
LORBIT = 1
RWIGS = 0.85 1.32

       N       E                     dE             d eps       ncg     rms          rms(c)
DAV:  15    -0.704537162855E+02   -0.34576E-03   -0.31013E-04 31192   0.299E-01    0.187E-02
DAV:  16    -0.704537202481E+02   -0.39627E-05   -0.50526E-06 14760   0.630E-02
   1 F= -.70453720E+02 E0= -.70453720E+02  d E =-.831527E-13  mag=     9.9998

band    42 # energy    0.60041407 # occ.  1.00000000
ion      s     py     pz     px    dxy    dyz    dz2    dxz  x2-y2  fy3x2   fxyz   fyz2    fz3   fxz2   fzx2    fx3    tot
    1  0.000  0.095  0.061  0.000  0.000  0.000  0.000  0.000  0.000  0.000  0.000  0.000  0.000  0.000  0.000  0.000  0.156
    2  0.000  0.008  0.015  0.016  0.000  0.000  0.000  0.000  0.000  0.000  0.000  0.000  0.000  0.000  0.000  0.000  0.039
    3  0.000  0.008  0.015  0.016  0.000  0.000  0.000  0.000  0.000  0.000  0.000  0.000  0.000  0.000  0.000  0.000  0.039
    4  0.000  0.095  0.061  0.000  0.000  0.000  0.000  0.000  0.000  0.000  0.000  0.000  0.000  0.000  0.000  0.000  0.156
    5  0.000  0.008  0.015  0.016  0.000  0.000  0.000  0.000  0.000  0.000  0.000  0.000  0.000  0.000  0.000  0.000  0.039
    6  0.000  0.008  0.015  0.016  0.000  0.000  0.000  0.000  0.000  0.000  0.000  0.000  0.000  0.000  0.000  0.000  0.039
    7 -0.000  0.000  0.000  0.000  0.068  0.112  0.000  0.038  0.019  0.000  0.000  0.000  0.000  0.000  0.000  0.000  0.237
    8 -0.000  0.000  0.000  0.000  0.068  0.112  0.000  0.038  0.019  0.000  0.000  0.000  0.000  0.000  0.000  0.000  0.237
tot    0.000  0.221  0.184  0.064  0.136  0.224  0.000  0.077  0.038  0.000  0.000  0.000  0.000  0.000  0.000  0.000  0.943
```

In LAK, on a 7×7×6 mesh, the highest filled level is at 0.4819 eV. The settings and the last cycles are below, and then, as a sample of VASP's projections, those of the highest filled band of spin up at the first k-point. The atoms are 6 F, 2 Fe, in that order.

```
ENCUT = 500
ISMEAR = 0
SIGMA = 0.03
ISPIN = 2
METAGGA = LAK
LORBIT = 1
RWIGS = 0.85 1.32

       N       E                     dE             d eps       ncg     rms          rms(c)
DAV:  21    -0.272761101311E+02    0.87267E-05   -0.28050E-06 13176   0.797E-02    0.184E-03
DAV:  22    -0.272761069075E+02    0.32235E-05   -0.30604E-06 13176   0.368E-02
   1 F= -.27276107E+02 E0= -.27276107E+02  d E =-.706699E-38  mag=    10.0000

band    42 # energy    0.48191700 # occ.  1.00000000
ion      s     py     pz     px    dxy    dyz    dz2    dxz  x2-y2  fy3x2   fxyz   fyz2    fz3   fxz2   fzx2    fx3    tot
    1  0.000  0.097  0.063  0.000  0.000  0.000  0.000  0.000  0.000  0.000  0.000  0.000  0.000  0.000  0.000  0.000  0.161
    2  0.000  0.008  0.016  0.016  0.000  0.000  0.000  0.000  0.000  0.000  0.000  0.000  0.000  0.000  0.000  0.000  0.040
    3  0.000  0.008  0.016  0.016  0.000  0.000  0.000  0.000  0.000  0.000  0.000  0.000  0.000  0.000  0.000  0.000  0.040
    4  0.000  0.097  0.063  0.000  0.000  0.000  0.000  0.000  0.000  0.000  0.000  0.000  0.000  0.000  0.000  0.000  0.161
    5  0.000  0.008  0.016  0.016  0.000  0.000  0.000  0.000  0.000  0.000  0.000  0.000  0.000  0.000  0.000  0.000  0.040
    6  0.000  0.008  0.016  0.016  0.000  0.000  0.000  0.000  0.000  0.000  0.000  0.000  0.000  0.000  0.000  0.000  0.040
    7  0.000  0.000  0.000  0.000  0.066  0.108  0.000  0.037  0.018  0.000  0.000  0.000  0.000  0.000  0.000  0.000  0.229
    8  0.000  0.000  0.000  0.000  0.066  0.108  0.000  0.037  0.018  0.000  0.000  0.000  0.000  0.000  0.000  0.000  0.229
tot    0.000  0.228  0.190  0.065  0.132  0.216  0.000  0.074  0.036  0.000  0.000  0.000  0.000  0.000  0.000  0.000  0.941
```

The filled states of r²SCAN, per eV and atom, summed from VASP's projections with a Gaussian of standard deviation 0.15 eV, and the two spectra in barns per eV and atom, are below. Rows with next to no filled states are left out.

| Binding energy (eV) | F s | F p | Fe s | Fe p | Fe d | Fe f | At 1.5 keV | At 6 keV |
| --- | --- | --- | --- | --- | --- | --- | --- | --- |
| -0.4 | 0.000 | 0.000 | 0.000 | 0.000 | 0.000 | 0.000 | 3.04 | 0.0137 |
| -0.2 | 0.000 | 0.009 | 0.000 | 0.000 | 0.009 | 0.000 | 11.4 | 0.0523 |
| 0.0 | 0.000 | 0.048 | 0.000 | 0.000 | 0.049 | 0.000 | 26.7 | 0.126 |
| 0.2 | 0.000 | 0.087 | 0.000 | 0.001 | 0.088 | 0.000 | 42.9 | 0.21 |
| 0.4 | 0.001 | 0.099 | 0.000 | 0.001 | 0.101 | 0.000 | 53.6 | 0.278 |
| 0.6 | 0.001 | 0.104 | 0.001 | 0.002 | 0.105 | 0.001 | 59.1 | 0.326 |
| 0.8 | 0.001 | 0.113 | 0.001 | 0.002 | 0.112 | 0.001 | 60.9 | 0.351 |
| 1.0 | 0.001 | 0.100 | 0.001 | 0.002 | 0.096 | 0.001 | 61.9 | 0.361 |
| 1.2 | 0.001 | 0.118 | 0.001 | 0.002 | 0.108 | 0.001 | 67 | 0.385 |
| 1.4 | 0.002 | 0.153 | 0.001 | 0.002 | 0.129 | 0.001 | 75.6 | 0.421 |
| 1.6 | 0.002 | 0.184 | 0.001 | 0.002 | 0.144 | 0.001 | 83.7 | 0.452 |
| 1.8 | 0.001 | 0.200 | 0.000 | 0.001 | 0.107 | 0.001 | 102 | 0.552 |
| 2.0 | 0.001 | 0.593 | 0.001 | 0.002 | 0.086 | 0.004 | 155 | 0.856 |
| 2.2 | 0.001 | 1.363 | 0.002 | 0.005 | 0.157 | 0.012 | 223 | 1.26 |
| 2.4 | 0.002 | 1.383 | 0.002 | 0.007 | 0.176 | 0.015 | 254 | 1.47 |
| 2.6 | 0.002 | 1.111 | 0.002 | 0.009 | 0.139 | 0.015 | 249 | 1.53 |
| 2.8 | 0.004 | 1.082 | 0.005 | 0.013 | 0.149 | 0.013 | 243 | 1.62 |
| 3.0 | 0.006 | 1.072 | 0.008 | 0.017 | 0.176 | 0.012 | 239 | 1.71 |
| 3.2 | 0.006 | 0.832 | 0.007 | 0.017 | 0.187 | 0.009 | 225 | 1.64 |
| 3.4 | 0.006 | 0.682 | 0.006 | 0.017 | 0.206 | 0.007 | 203 | 1.48 |
| 3.6 | 0.006 | 0.572 | 0.004 | 0.015 | 0.187 | 0.006 | 174 | 1.25 |
| 3.8 | 0.005 | 0.408 | 0.002 | 0.011 | 0.149 | 0.004 | 141 | 0.996 |
| 4.0 | 0.003 | 0.304 | 0.002 | 0.009 | 0.120 | 0.003 | 114 | 0.808 |
| 4.2 | 0.002 | 0.291 | 0.001 | 0.014 | 0.077 | 0.003 | 108 | 0.798 |
| 4.4 | 0.001 | 0.386 | 0.001 | 0.028 | 0.082 | 0.005 | 136 | 1.02 |
| 4.6 | 0.001 | 0.529 | 0.003 | 0.047 | 0.211 | 0.007 | 189 | 1.39 |
| 4.8 | 0.001 | 0.549 | 0.005 | 0.050 | 0.336 | 0.007 | 240 | 1.71 |
| 5.0 | 0.001 | 0.544 | 0.007 | 0.042 | 0.426 | 0.006 | 271 | 1.9 |
| 5.2 | 0.002 | 0.495 | 0.010 | 0.033 | 0.483 | 0.004 | 274 | 2.02 |
| 5.4 | 0.002 | 0.376 | 0.017 | 0.025 | 0.398 | 0.004 | 260 | 2.24 |
| 5.6 | 0.003 | 0.408 | 0.034 | 0.020 | 0.353 | 0.003 | 248 | 2.6 |
| 5.8 | 0.003 | 0.441 | 0.048 | 0.018 | 0.325 | 0.003 | 234 | 2.77 |
| 6.0 | 0.003 | 0.363 | 0.040 | 0.014 | 0.284 | 0.002 | 201 | 2.43 |
| 6.2 | 0.002 | 0.239 | 0.020 | 0.010 | 0.225 | 0.001 | 154 | 1.77 |
| 6.4 | 0.001 | 0.159 | 0.013 | 0.008 | 0.144 | 0.001 | 111 | 1.24 |
| 6.6 | 0.001 | 0.123 | 0.013 | 0.007 | 0.095 | 0.001 | 88 | 1.02 |
| 6.8 | 0.001 | 0.128 | 0.014 | 0.006 | 0.112 | 0.001 | 87.6 | 0.99 |
| 7.0 | 0.001 | 0.151 | 0.015 | 0.004 | 0.157 | 0.001 | 101 | 1.03 |
| 7.2 | 0.000 | 0.189 | 0.015 | 0.003 | 0.229 | 0.000 | 106 | 0.964 |
| 7.4 | 0.000 | 0.138 | 0.008 | 0.001 | 0.182 | 0.000 | 82.2 | 0.684 |
| 7.6 | 0.000 | 0.029 | 0.002 | 0.000 | 0.040 | 0.000 | 41 | 0.321 |
| 7.8 | 0.000 | 0.001 | 0.000 | 0.000 | 0.002 | 0.000 | 12.2 | 0.0914 |
| 22.4 | 0.005 | 0.000 | 0.000 | 0.000 | 0.000 | 0.000 | 147 | 3.11 |
| 22.6 | 0.144 | 0.000 | 0.000 | 0.002 | 0.003 | 0.001 | 530 | 11.2 |
| 22.8 | 0.864 | 0.001 | 0.001 | 0.015 | 0.018 | 0.006 | 1120 | 23.7 |
| 23.0 | 1.142 | 0.001 | 0.004 | 0.020 | 0.020 | 0.008 | 1580 | 33.5 |
| 23.2 | 1.055 | 0.002 | 0.008 | 0.017 | 0.018 | 0.006 | 1800 | 38.3 |
| 23.4 | 1.487 | 0.002 | 0.011 | 0.023 | 0.026 | 0.009 | 1780 | 37.8 |
| 23.6 | 0.856 | 0.001 | 0.012 | 0.012 | 0.012 | 0.004 | 1360 | 28.9 |
| 23.8 | 0.381 | 0.001 | 0.011 | 0.004 | 0.003 | 0.001 | 776 | 16.7 |
| 24.0 | 0.174 | 0.000 | 0.007 | 0.001 | 0.001 | 0.000 | 362 | 7.83 |
| 24.2 | 0.046 | 0.000 | 0.002 | 0.000 | 0.000 | 0.000 | 139 | 3.03 |
| 24.4 | 0.004 | 0.000 | 0.000 | 0.000 | 0.000 | 0.000 | 40 | 0.872 |

The peaks at 1.5 keV are below. A peak's place in LAK is the energy that has the same share of the electrons above it.

| Phase | Binding energy (eV) | In LAK (eV) | Height (b/eV per atom) | Made of |
| --- | --- | --- | --- | --- |
| FeF3 | 2.4 ± 0.2 | 2.2 | 254 | F p 72%, Fe d 24% |
| FeF3 | 5.1 ± 0.1 | 5.0 | 276 | Fe d 60%, F p 27% |
| FeF3 | 7.1 ± 0.1 | 7.0 | 106 | Fe d 64%, F p 22%, Fe s 11% |
| FeF3 | 23.3 ± 0.4 | 23.7 | 1830 | F s 98% |

### MnF3, a competing phase

In r²SCAN, on a 7×7×6 mesh, the highest filled level is at 1.6661 eV. The settings and the last cycles are below, and then, as a sample of VASP's projections, those of the highest filled band of spin up at the first k-point. The atoms are 6 F, 2 Mn, in that order.

```
ENCUT = 500
ISMEAR = 0
SIGMA = 0.03
ISPIN = 2
METAGGA = R2SCAN
LORBIT = 1
RWIGS = 0.85 1.39

       N       E                     dE             d eps       ncg     rms          rms(c)
DAV:  16    -0.742861211278E+02   -0.11240E-04   -0.17535E-05 26704   0.133E-01    0.125E-02
DAV:  17    -0.742861247011E+02   -0.35732E-05   -0.20667E-05 24384   0.120E-01
   1 F= -.74286125E+02 E0= -.74286125E+02  d E =-.270236E-06  mag=     8.0000

band    40 # energy    0.72468663 # occ.  1.00000000
ion      s     py     pz     px    dxy    dyz    dz2    dxz  x2-y2  fy3x2   fxyz   fyz2    fz3   fxz2   fzx2    fx3    tot
    1  0.003  0.057  0.000  0.000  0.000  0.000  0.000  0.001  0.000  0.000  0.000  0.000  0.000  0.000  0.000  0.000  0.062
    2  0.003  0.057  0.000  0.000  0.000  0.000  0.000  0.001  0.000  0.000  0.000  0.000  0.000  0.000  0.000  0.000  0.062
    3  0.001  0.000  0.001  0.019  0.000  0.000  0.000  0.000  0.000  0.000  0.000  0.000  0.000  0.000  0.000  0.000  0.022
    4  0.001  0.000  0.001  0.019  0.000  0.000  0.000  0.000  0.000  0.000  0.000  0.000  0.000  0.000  0.000  0.000  0.022
    5  0.001  0.000  0.001  0.019  0.000  0.000  0.000  0.000  0.000  0.000  0.000  0.000  0.000  0.000  0.000  0.000  0.022
    6  0.001  0.000  0.001  0.019  0.000  0.000  0.000  0.000  0.000  0.000  0.000  0.000  0.000  0.000  0.000  0.000  0.022
    7  0.001  0.000  0.000  0.000  0.004  0.003  0.000  0.303  0.058  0.000  0.000  0.000  0.000  0.000  0.000  0.000  0.369
    8  0.001  0.000  0.000  0.000  0.004  0.003  0.000  0.303  0.058  0.000  0.000  0.000  0.000  0.000  0.000  0.000  0.369
tot    0.012  0.116  0.005  0.077  0.008  0.007  0.000  0.607  0.116  0.000  0.000  0.000  0.000  0.000  0.000  0.000  0.949
```

In LAK, on a 7×7×6 mesh, the highest filled level is at 1.6156 eV. The settings and the last cycles are below, and then, as a sample of VASP's projections, those of the highest filled band of spin up at the first k-point. The atoms are 6 F, 2 Mn, in that order.

```
ENCUT = 500
ISMEAR = 0
SIGMA = 0.03
ISPIN = 2
METAGGA = LAK
LORBIT = 1
RWIGS = 0.85 1.39

       N       E                     dE             d eps       ncg     rms          rms(c)
DAV:  16    -0.336592009841E+02   -0.19034E-03   -0.24344E-04 52360   0.323E-01    0.267E-02
DAV:  17    -0.336592050312E+02   -0.40470E-05   -0.13396E-05 25968   0.179E-01
   1 F= -.33659205E+02 E0= -.33659205E+02  d E =-.138111E-14  mag=     8.0000

band    40 # energy    0.69584805 # occ.  1.00000000
ion      s     py     pz     px    dxy    dyz    dz2    dxz  x2-y2  fy3x2   fxyz   fyz2    fz3   fxz2   fzx2    fx3    tot
    1  0.003  0.054  0.000  0.000  0.000  0.000  0.000  0.001  0.000  0.000  0.000  0.000  0.000  0.000  0.000  0.000  0.059
    2  0.003  0.054  0.000  0.000  0.000  0.000  0.000  0.001  0.000  0.000  0.000  0.000  0.000  0.000  0.000  0.000  0.059
    3  0.001  0.000  0.002  0.019  0.000  0.000  0.000  0.000  0.000  0.000  0.000  0.000  0.000  0.000  0.000  0.000  0.023
    4  0.001  0.000  0.002  0.019  0.000  0.000  0.000  0.000  0.000  0.000  0.000  0.000  0.000  0.000  0.000  0.000  0.023
    5  0.001  0.000  0.002  0.019  0.000  0.000  0.000  0.000  0.000  0.000  0.000  0.000  0.000  0.000  0.000  0.000  0.023
    6  0.001  0.000  0.002  0.019  0.000  0.000  0.000  0.000  0.000  0.000  0.000  0.000  0.000  0.000  0.000  0.000  0.023
    7  0.001  0.000  0.000  0.000  0.008  0.003  0.000  0.306  0.050  0.000  0.000  0.000  0.000  0.000  0.000  0.000  0.369
    8  0.001  0.000  0.000  0.000  0.009  0.003  0.000  0.306  0.050  0.000  0.000  0.000  0.000  0.000  0.000  0.000  0.370
tot    0.012  0.109  0.009  0.077  0.017  0.007  0.001  0.614  0.101  0.000  0.000  0.000  0.000  0.000  0.000  0.000  0.949
```

The filled states of r²SCAN, per eV and atom, summed from VASP's projections with a Gaussian of standard deviation 0.15 eV, and the two spectra in barns per eV and atom, are below. Rows with next to no filled states are left out.

| Binding energy (eV) | F s | F p | Mn s | Mn p | Mn d | Mn f | At 1.5 keV | At 6 keV |
| --- | --- | --- | --- | --- | --- | --- | --- | --- |
| -0.2 | 0.000 | 0.002 | 0.000 | 0.000 | 0.005 | 0.000 | 5.63 | 0.0446 |
| 0.0 | 0.000 | 0.011 | 0.001 | 0.000 | 0.030 | 0.000 | 15.4 | 0.117 |
| 0.2 | 0.001 | 0.026 | 0.002 | 0.001 | 0.073 | 0.000 | 30.4 | 0.221 |
| 0.4 | 0.002 | 0.044 | 0.002 | 0.002 | 0.130 | 0.001 | 47.6 | 0.328 |
| 0.6 | 0.003 | 0.054 | 0.002 | 0.002 | 0.171 | 0.001 | 61.8 | 0.4 |
| 0.8 | 0.003 | 0.062 | 0.001 | 0.002 | 0.213 | 0.001 | 66.5 | 0.404 |
| 1.0 | 0.003 | 0.053 | 0.001 | 0.001 | 0.188 | 0.001 | 54.6 | 0.316 |
| 1.2 | 0.001 | 0.017 | 0.000 | 0.000 | 0.061 | 0.000 | 31.2 | 0.174 |
| 1.4 | 0.000 | 0.002 | 0.000 | 0.000 | 0.007 | 0.000 | 17.6 | 0.0876 |
| 1.6 | 0.000 | 0.009 | 0.000 | 0.000 | 0.025 | 0.000 | 32.5 | 0.14 |
| 1.8 | 0.000 | 0.074 | 0.000 | 0.000 | 0.196 | 0.000 | 80.1 | 0.344 |
| 2.0 | 0.001 | 0.182 | 0.001 | 0.001 | 0.465 | 0.001 | 138 | 0.606 |
| 2.2 | 0.001 | 0.210 | 0.002 | 0.002 | 0.547 | 0.002 | 173 | 0.778 |
| 2.4 | 0.002 | 0.195 | 0.002 | 0.003 | 0.550 | 0.002 | 170 | 0.782 |
| 2.6 | 0.001 | 0.145 | 0.002 | 0.002 | 0.416 | 0.002 | 134 | 0.622 |
| 2.8 | 0.000 | 0.074 | 0.001 | 0.001 | 0.206 | 0.001 | 84.8 | 0.392 |
| 3.0 | 0.000 | 0.035 | 0.000 | 0.000 | 0.094 | 0.001 | 50.8 | 0.243 |
| 3.2 | 0.000 | 0.088 | 0.000 | 0.000 | 0.032 | 0.001 | 53.2 | 0.294 |
| 3.4 | 0.000 | 0.504 | 0.001 | 0.002 | 0.013 | 0.007 | 98.2 | 0.589 |
| 3.6 | 0.001 | 1.107 | 0.002 | 0.006 | 0.026 | 0.019 | 165 | 1.02 |
| 3.8 | 0.002 | 1.458 | 0.003 | 0.011 | 0.055 | 0.029 | 212 | 1.34 |
| 4.0 | 0.003 | 1.325 | 0.004 | 0.014 | 0.076 | 0.027 | 217 | 1.41 |
| 4.2 | 0.003 | 1.017 | 0.003 | 0.015 | 0.083 | 0.021 | 193 | 1.27 |
| 4.4 | 0.003 | 0.815 | 0.002 | 0.014 | 0.086 | 0.017 | 163 | 1.08 |
| 4.6 | 0.003 | 0.632 | 0.002 | 0.012 | 0.085 | 0.013 | 137 | 0.912 |
| 4.8 | 0.003 | 0.512 | 0.002 | 0.009 | 0.096 | 0.011 | 121 | 0.8 |
| 5.0 | 0.002 | 0.457 | 0.002 | 0.009 | 0.117 | 0.009 | 116 | 0.76 |
| 5.2 | 0.002 | 0.463 | 0.002 | 0.010 | 0.133 | 0.008 | 120 | 0.802 |
| 5.4 | 0.002 | 0.483 | 0.002 | 0.018 | 0.131 | 0.009 | 134 | 0.96 |
| 5.6 | 0.002 | 0.576 | 0.003 | 0.041 | 0.127 | 0.012 | 162 | 1.27 |
| 5.8 | 0.002 | 0.791 | 0.004 | 0.078 | 0.145 | 0.017 | 195 | 1.65 |
| 6.0 | 0.002 | 0.836 | 0.007 | 0.089 | 0.162 | 0.017 | 210 | 1.84 |
| 6.2 | 0.002 | 0.657 | 0.008 | 0.067 | 0.163 | 0.012 | 203 | 1.82 |
| 6.4 | 0.002 | 0.620 | 0.012 | 0.049 | 0.204 | 0.009 | 192 | 1.78 |
| 6.6 | 0.002 | 0.612 | 0.017 | 0.037 | 0.221 | 0.006 | 178 | 1.85 |
| 6.8 | 0.002 | 0.436 | 0.029 | 0.022 | 0.144 | 0.003 | 162 | 2.09 |
| 7.0 | 0.002 | 0.422 | 0.052 | 0.018 | 0.122 | 0.003 | 155 | 2.45 |
| 7.2 | 0.002 | 0.444 | 0.059 | 0.016 | 0.154 | 0.003 | 152 | 2.58 |
| 7.4 | 0.002 | 0.361 | 0.049 | 0.009 | 0.159 | 0.001 | 132 | 2.28 |
| 7.6 | 0.001 | 0.238 | 0.038 | 0.003 | 0.107 | 0.001 | 92.5 | 1.63 |
| 7.8 | 0.000 | 0.082 | 0.015 | 0.001 | 0.036 | 0.000 | 47.7 | 0.866 |
| 8.0 | 0.000 | 0.009 | 0.002 | 0.000 | 0.004 | 0.000 | 16.5 | 0.308 |
| 23.8 | 0.005 | 0.000 | 0.000 | 0.000 | 0.000 | 0.000 | 171 | 3.61 |
| 24.0 | 0.149 | 0.000 | 0.000 | 0.005 | 0.003 | 0.003 | 674 | 14.2 |
| 24.2 | 1.006 | 0.001 | 0.001 | 0.033 | 0.025 | 0.015 | 1580 | 33.5 |
| 24.4 | 2.013 | 0.003 | 0.006 | 0.057 | 0.059 | 0.026 | 2290 | 48.4 |
| 24.6 | 1.533 | 0.002 | 0.016 | 0.036 | 0.045 | 0.016 | 2160 | 45.8 |
| 24.8 | 0.830 | 0.002 | 0.026 | 0.013 | 0.017 | 0.006 | 1480 | 31.7 |
| 25.0 | 0.460 | 0.001 | 0.021 | 0.005 | 0.006 | 0.002 | 822 | 17.7 |
| 25.2 | 0.152 | 0.000 | 0.008 | 0.001 | 0.002 | 0.000 | 370 | 8.05 |
| 25.4 | 0.021 | 0.000 | 0.001 | 0.000 | 0.000 | 0.000 | 123 | 2.68 |
| 25.6 | 0.001 | 0.000 | 0.000 | 0.000 | 0.000 | 0.000 | 27.3 | 0.599 |

The peaks at 1.5 keV are below. A peak's place in LAK is the energy that has the same share of the electrons above it.

| Phase | Binding energy (eV) | In LAK (eV) | Height (b/eV per atom) | Made of |
| --- | --- | --- | --- | --- |
| MnF3 | 0.8 ± <0.1 | 0.8 | 66.5 | Mn d 78%, F p 12% |
| MnF3 | 2.3 ± <0.1 | 2.3 | 176 | Mn d 82%, F p 16% |
| MnF3 | 3.9 ± 0.1 | 3.8 | 220 | F p 86% |
| MnF3 | 6.0 ± 0.1 | 5.9 | 210 | F p 53%, Mn d 22%, Mn p 22% |
| MnF3 | 24.5 ± 0.5 | 25.0 | 2330 | F s 98% |

### MnF4, a competing phase

In r²SCAN, on a 5×3×3 mesh, the highest filled level is at -0.7075 eV. The settings and the last cycles are below, and then, as a sample of VASP's projections, those of the highest filled band of spin up at the first k-point. The atoms are 32 F, 8 Mn, in that order.

```
ENCUT = 500
ISMEAR = 0
SIGMA = 0.03
ISPIN = 2
METAGGA = R2SCAN
LORBIT = 1
RWIGS = 0.85 1.39

       N       E                     dE             d eps       ncg     rms          rms(c)
DAV:  18    -0.334017297961E+03   -0.59853E-04   -0.31279E-04 19376   0.175E-01    0.216E-02
DAV:  19    -0.334017301324E+03   -0.33628E-05   -0.16551E-05 12432   0.461E-02
   1 F= -.33401730E+03 E0= -.33401730E+03  d E =-.156634E-44  mag=    23.9999

band   184 # energy   -0.74450342 # occ.  1.00000000
ion      s     py     pz     px    dxy    dyz    dz2    dxz  x2-y2  fy3x2   fxyz   fyz2    fz3   fxz2   fzx2    fx3    tot
    1  0.000  0.000  0.000  0.001  0.000  0.000  0.000  0.000  0.000  0.000  0.000  0.000  0.000  0.000  0.000  0.000  0.001
    2  0.000  0.001  0.000  0.000  0.000  0.000  0.000  0.000  0.000  0.000  0.000  0.000  0.000  0.000  0.000  0.000  0.001
    3  0.000  0.001  0.000  0.000  0.000  0.000  0.000  0.000  0.000  0.000  0.000  0.000  0.000  0.000  0.000  0.000  0.001
    4  0.000  0.000  0.000  0.001  0.000  0.000  0.000  0.000  0.000  0.000  0.000  0.000  0.000  0.000  0.000  0.000  0.001
    5  0.000  0.000  0.000  0.001  0.000  0.000  0.000  0.000  0.000  0.000  0.000  0.000  0.000  0.000  0.000  0.000  0.001
    6  0.000  0.001  0.000  0.000  0.000  0.000  0.000  0.000  0.000  0.000  0.000  0.000  0.000  0.000  0.000  0.000  0.001
    7  0.000  0.001  0.000  0.000  0.000  0.000  0.000  0.000  0.000  0.000  0.000  0.000  0.000  0.000  0.000  0.000  0.001
    8  0.000  0.000  0.000  0.001  0.000  0.000  0.000  0.000  0.000  0.000  0.000  0.000  0.000  0.000  0.000  0.000  0.001
    9  0.000  0.000  0.000  0.002  0.000  0.000  0.000  0.000  0.000  0.000  0.000  0.000  0.000  0.000  0.000  0.000  0.002
   10  0.000  0.002  0.000  0.000  0.000  0.000  0.000  0.000  0.000  0.000  0.000  0.000  0.000  0.000  0.000  0.000  0.002
   11  0.000  0.002  0.000  0.000  0.000  0.000  0.000  0.000  0.000  0.000  0.000  0.000  0.000  0.000  0.000  0.000  0.002
   12  0.000  0.000  0.000  0.002  0.000  0.000  0.000  0.000  0.000  0.000  0.000  0.000  0.000  0.000  0.000  0.000  0.002
   13  0.000  0.000  0.000  0.002  0.000  0.000  0.000  0.000  0.000  0.000  0.000  0.000  0.000  0.000  0.000  0.000  0.002
   14  0.000  0.002  0.000  0.000  0.000  0.000  0.000  0.000  0.000  0.000  0.000  0.000  0.000  0.000  0.000  0.000  0.002
   15  0.000  0.002  0.000  0.000  0.000  0.000  0.000  0.000  0.000  0.000  0.000  0.000  0.000  0.000  0.000  0.000  0.002
   16  0.000  0.000  0.000  0.002  0.000  0.000  0.000  0.000  0.000  0.000  0.000  0.000  0.000  0.000  0.000  0.000  0.002
   17  0.000  0.003  0.015  0.002  0.000  0.000  0.000  0.000  0.000  0.000  0.000  0.000  0.000  0.000  0.000  0.000  0.021
   18  0.000  0.002  0.015  0.003  0.000  0.000  0.000  0.000  0.000  0.000  0.000  0.000  0.000  0.000  0.000  0.000  0.021
   19  0.000  0.002  0.015  0.003  0.000  0.000  0.000  0.000  0.000  0.000  0.000  0.000  0.000  0.000  0.000  0.000  0.021
   20  0.000  0.003  0.015  0.002  0.000  0.000  0.000  0.000  0.000  0.000  0.000  0.000  0.000  0.000  0.000  0.000  0.021
   21  0.000  0.003  0.015  0.002  0.000  0.000  0.000  0.000  0.000  0.000  0.000  0.000  0.000  0.000  0.000  0.000  0.021
   22  0.000  0.002  0.015  0.003  0.000  0.000  0.000  0.000  0.000  0.000  0.000  0.000  0.000  0.000  0.000  0.000  0.021
   23  0.000  0.002  0.015  0.003  0.000  0.000  0.000  0.000  0.000  0.000  0.000  0.000  0.000  0.000  0.000  0.000  0.021
   24  0.000  0.003  0.015  0.002  0.000  0.000  0.000  0.000  0.000  0.000  0.000  0.000  0.000  0.000  0.000  0.000  0.021
   25  0.000  0.014  0.020  0.001  0.000  0.000  0.000  0.000  0.000  0.000  0.000  0.000  0.000  0.000  0.000  0.000  0.035
   26  0.000  0.001  0.020  0.014  0.000  0.000  0.000  0.000  0.000  0.000  0.000  0.000  0.000  0.000  0.000  0.000  0.035
   27  0.000  0.001  0.020  0.014  0.000  0.000  0.000  0.000  0.000  0.000  0.000  0.000  0.000  0.000  0.000  0.000  0.035
   28  0.000  0.014  0.020  0.001  0.000  0.000  0.000  0.000  0.000  0.000  0.000  0.000  0.000  0.000  0.000  0.000  0.035
   29  0.000  0.014  0.020  0.001  0.000  0.000  0.000  0.000  0.000  0.000  0.000  0.000  0.000  0.000  0.000  0.000  0.035
   30  0.000  0.001  0.020  0.014  0.000  0.000  0.000  0.000  0.000  0.000  0.000  0.000  0.000  0.000  0.000  0.000  0.035
   31  0.000  0.001  0.020  0.014  0.000  0.000  0.000  0.000  0.000  0.000  0.000  0.000  0.000  0.000  0.000  0.000  0.035
   32  0.000  0.014  0.020  0.001  0.000  0.000  0.000  0.000  0.000  0.000  0.000  0.000  0.000  0.000  0.000  0.000  0.035
   33  0.000  0.000  0.000  0.000  0.000  0.000  0.041  0.001  0.009  0.000  0.000  0.000  0.001  0.000  0.000  0.000  0.054
   34  0.000  0.000  0.000  0.000  0.000  0.001  0.041  0.000  0.009  0.000  0.000  0.000  0.001  0.000  0.000  0.000  0.054
   35  0.000  0.000  0.000  0.000  0.000  0.001  0.041  0.000  0.009  0.000  0.000  0.000  0.001  0.000  0.000  0.000  0.054
   36  0.000  0.000  0.000  0.000  0.000  0.000  0.041  0.001  0.009  0.000  0.000  0.000  0.001  0.000  0.000  0.000  0.054
   37  0.000  0.000  0.000  0.000  0.000  0.000  0.041  0.001  0.009  0.000  0.000  0.000  0.001  0.000  0.000  0.000  0.054
   38  0.000  0.000  0.000  0.000  0.000  0.001  0.041  0.000  0.009  0.000  0.000  0.000  0.001  0.000  0.000  0.000  0.054
   39  0.000  0.000  0.000  0.000  0.000  0.001  0.041  0.000  0.009  0.000  0.000  0.000  0.001  0.000  0.000  0.000  0.054
   40  0.000  0.000  0.000  0.000  0.000  0.000  0.041  0.001  0.009  0.000  0.000  0.000  0.001  0.000  0.000  0.000  0.054
tot    0.001  0.091  0.291  0.091  0.001  0.007  0.329  0.007  0.076  0.001  0.000  0.001  0.005  0.001  0.002  0.001  0.905
```

In LAK, on a 5×3×3 mesh, the highest filled level is at -0.8113 eV. The settings and the last cycles are below, and then, as a sample of VASP's projections, those of the highest filled band of spin up at the first k-point. The atoms are 32 F, 8 Mn, in that order.

```
ENCUT = 500
ISMEAR = 0
SIGMA = 0.03
ISPIN = 2
METAGGA = LAK
LORBIT = 1
RWIGS = 0.85 1.39

       N       E                     dE             d eps       ncg     rms          rms(c)
DAV:  18    -0.156478510789E+03   -0.12040E-03   -0.95913E-04 23808   0.226E-01    0.421E-02
DAV:  19    -0.156478505676E+03    0.51136E-05   -0.47966E-05 13128   0.518E-02
   1 F= -.15647851E+03 E0= -.15647851E+03  d E =-.140514E-18  mag=    23.9994

band   184 # energy   -0.85166987 # occ.  1.00000000
ion      s     py     pz     px    dxy    dyz    dz2    dxz  x2-y2  fy3x2   fxyz   fyz2    fz3   fxz2   fzx2    fx3    tot
    1  0.000  0.000  0.000  0.001  0.000  0.000  0.000  0.000  0.000  0.000  0.000  0.000  0.000  0.000  0.000  0.000  0.001
    2  0.000  0.001  0.000  0.000  0.000  0.000  0.000  0.000  0.000  0.000  0.000  0.000  0.000  0.000  0.000  0.000  0.001
    3  0.000  0.001  0.000  0.000  0.000  0.000  0.000  0.000  0.000  0.000  0.000  0.000  0.000  0.000  0.000  0.000  0.001
    4  0.000  0.000  0.000  0.001  0.000  0.000  0.000  0.000  0.000  0.000  0.000  0.000  0.000  0.000  0.000  0.000  0.001
    5  0.000  0.000  0.000  0.001  0.000  0.000  0.000  0.000  0.000  0.000  0.000  0.000  0.000  0.000  0.000  0.000  0.001
    6  0.000  0.001  0.000  0.000  0.000  0.000  0.000  0.000  0.000  0.000  0.000  0.000  0.000  0.000  0.000  0.000  0.001
    7  0.000  0.001  0.000  0.000  0.000  0.000  0.000  0.000  0.000  0.000  0.000  0.000  0.000  0.000  0.000  0.000  0.001
    8  0.000  0.000  0.000  0.001  0.000  0.000  0.000  0.000  0.000  0.000  0.000  0.000  0.000  0.000  0.000  0.000  0.001
    9  0.000  0.000  0.001  0.002  0.000  0.000  0.000  0.000  0.000  0.000  0.000  0.000  0.000  0.000  0.000  0.000  0.002
   10  0.000  0.002  0.001  0.000  0.000  0.000  0.000  0.000  0.000  0.000  0.000  0.000  0.000  0.000  0.000  0.000  0.002
   11  0.000  0.002  0.001  0.000  0.000  0.000  0.000  0.000  0.000  0.000  0.000  0.000  0.000  0.000  0.000  0.000  0.002
   12  0.000  0.000  0.001  0.002  0.000  0.000  0.000  0.000  0.000  0.000  0.000  0.000  0.000  0.000  0.000  0.000  0.002
   13  0.000  0.000  0.001  0.002  0.000  0.000  0.000  0.000  0.000  0.000  0.000  0.000  0.000  0.000  0.000  0.000  0.002
   14  0.000  0.002  0.001  0.000  0.000  0.000  0.000  0.000  0.000  0.000  0.000  0.000  0.000  0.000  0.000  0.000  0.002
   15  0.000  0.002  0.001  0.000  0.000  0.000  0.000  0.000  0.000  0.000  0.000  0.000  0.000  0.000  0.000  0.000  0.002
   16  0.000  0.000  0.001  0.002  0.000  0.000  0.000  0.000  0.000  0.000  0.000  0.000  0.000  0.000  0.000  0.000  0.002
   17  0.000  0.003  0.016  0.002  0.000  0.000  0.000  0.000  0.000  0.000  0.000  0.000  0.000  0.000  0.000  0.000  0.021
   18  0.000  0.002  0.016  0.003  0.000  0.000  0.000  0.000  0.000  0.000  0.000  0.000  0.000  0.000  0.000  0.000  0.021
   19  0.000  0.002  0.016  0.003  0.000  0.000  0.000  0.000  0.000  0.000  0.000  0.000  0.000  0.000  0.000  0.000  0.021
   20  0.000  0.003  0.016  0.002  0.000  0.000  0.000  0.000  0.000  0.000  0.000  0.000  0.000  0.000  0.000  0.000  0.021
   21  0.000  0.003  0.016  0.002  0.000  0.000  0.000  0.000  0.000  0.000  0.000  0.000  0.000  0.000  0.000  0.000  0.021
   22  0.000  0.002  0.016  0.003  0.000  0.000  0.000  0.000  0.000  0.000  0.000  0.000  0.000  0.000  0.000  0.000  0.021
   23  0.000  0.002  0.016  0.003  0.000  0.000  0.000  0.000  0.000  0.000  0.000  0.000  0.000  0.000  0.000  0.000  0.021
   24  0.000  0.003  0.016  0.002  0.000  0.000  0.000  0.000  0.000  0.000  0.000  0.000  0.000  0.000  0.000  0.000  0.021
   25  0.000  0.016  0.023  0.001  0.000  0.000  0.000  0.000  0.000  0.000  0.000  0.000  0.000  0.000  0.000  0.000  0.040
   26  0.000  0.001  0.023  0.016  0.000  0.000  0.000  0.000  0.000  0.000  0.000  0.000  0.000  0.000  0.000  0.000  0.039
   27  0.000  0.001  0.023  0.016  0.000  0.000  0.000  0.000  0.000  0.000  0.000  0.000  0.000  0.000  0.000  0.000  0.040
   28  0.000  0.016  0.023  0.001  0.000  0.000  0.000  0.000  0.000  0.000  0.000  0.000  0.000  0.000  0.000  0.000  0.040
   29  0.000  0.016  0.023  0.001  0.000  0.000  0.000  0.000  0.000  0.000  0.000  0.000  0.000  0.000  0.000  0.000  0.040
   30  0.000  0.001  0.023  0.016  0.000  0.000  0.000  0.000  0.000  0.000  0.000  0.000  0.000  0.000  0.000  0.000  0.039
   31  0.000  0.001  0.023  0.016  0.000  0.000  0.000  0.000  0.000  0.000  0.000  0.000  0.000  0.000  0.000  0.000  0.040
   32  0.000  0.016  0.023  0.001  0.000  0.000  0.000  0.000  0.000  0.000  0.000  0.000  0.000  0.000  0.000  0.000  0.040
   33  0.000  0.000  0.000  0.000  0.000  0.000  0.036  0.001  0.008  0.000  0.000  0.000  0.001  0.000  0.000  0.000  0.048
   34  0.000  0.000  0.000  0.000  0.000  0.001  0.036  0.000  0.008  0.000  0.000  0.000  0.001  0.000  0.000  0.000  0.048
   35  0.000  0.000  0.000  0.000  0.000  0.001  0.036  0.000  0.008  0.000  0.000  0.000  0.001  0.000  0.000  0.000  0.048
   36  0.000  0.000  0.000  0.000  0.000  0.000  0.036  0.001  0.008  0.000  0.000  0.000  0.001  0.000  0.000  0.000  0.048
   37  0.000  0.000  0.000  0.000  0.000  0.000  0.036  0.001  0.008  0.000  0.000  0.000  0.001  0.000  0.000  0.000  0.048
   38  0.000  0.000  0.000  0.000  0.000  0.001  0.036  0.000  0.008  0.000  0.000  0.000  0.001  0.000  0.000  0.000  0.048
   39  0.000  0.000  0.000  0.000  0.000  0.001  0.036  0.000  0.008  0.000  0.000  0.000  0.001  0.000  0.000  0.000  0.048
   40  0.000  0.000  0.000  0.000  0.000  0.000  0.036  0.001  0.008  0.000  0.000  0.000  0.001  0.000  0.000  0.000  0.048
tot    0.001  0.098  0.318  0.098  0.001  0.006  0.291  0.006  0.066  0.001  0.000  0.001  0.006  0.001  0.003  0.001  0.898
```

The filled states of r²SCAN, per eV and atom, summed from VASP's projections with a Gaussian of standard deviation 0.15 eV, and the two spectra in barns per eV and atom, are below. Rows with next to no filled states are left out.

| Binding energy (eV) | F s | F p | Mn s | Mn p | Mn d | Mn f | At 1.5 keV | At 6 keV |
| --- | --- | --- | --- | --- | --- | --- | --- | --- |
| -0.4 | 0.000 | 0.001 | 0.000 | 0.000 | 0.001 | 0.000 | 7.22 | 0.0336 |
| -0.2 | 0.000 | 0.028 | 0.000 | 0.000 | 0.025 | 0.001 | 27.4 | 0.127 |
| 0.0 | 0.000 | 0.141 | 0.000 | 0.000 | 0.132 | 0.003 | 66.8 | 0.309 |
| 0.2 | 0.000 | 0.290 | 0.001 | 0.001 | 0.293 | 0.005 | 111 | 0.511 |
| 0.4 | 0.001 | 0.339 | 0.001 | 0.001 | 0.364 | 0.005 | 134 | 0.619 |
| 0.6 | 0.001 | 0.303 | 0.000 | 0.001 | 0.287 | 0.005 | 131 | 0.615 |
| 0.8 | 0.000 | 0.432 | 0.000 | 0.001 | 0.195 | 0.009 | 118 | 0.576 |
| 1.0 | 0.000 | 0.519 | 0.000 | 0.001 | 0.071 | 0.011 | 108 | 0.556 |
| 1.2 | 0.000 | 0.584 | 0.000 | 0.001 | 0.031 | 0.012 | 112 | 0.604 |
| 1.4 | 0.000 | 0.856 | 0.000 | 0.003 | 0.045 | 0.019 | 127 | 0.708 |
| 1.6 | 0.001 | 0.787 | 0.000 | 0.005 | 0.047 | 0.018 | 139 | 0.803 |
| 1.8 | 0.001 | 0.789 | 0.001 | 0.008 | 0.065 | 0.019 | 151 | 0.909 |
| 2.0 | 0.002 | 0.961 | 0.002 | 0.011 | 0.088 | 0.028 | 165 | 1.03 |
| 2.2 | 0.002 | 0.962 | 0.003 | 0.013 | 0.082 | 0.031 | 166 | 1.07 |
| 2.4 | 0.002 | 0.806 | 0.003 | 0.012 | 0.070 | 0.027 | 149 | 1.02 |
| 2.6 | 0.003 | 0.566 | 0.004 | 0.012 | 0.062 | 0.018 | 129 | 0.975 |
| 2.8 | 0.003 | 0.491 | 0.005 | 0.019 | 0.065 | 0.015 | 125 | 1.09 |
| 3.0 | 0.005 | 0.528 | 0.009 | 0.029 | 0.075 | 0.014 | 146 | 1.47 |
| 3.2 | 0.008 | 0.647 | 0.017 | 0.052 | 0.100 | 0.016 | 187 | 2.07 |
| 3.4 | 0.012 | 0.842 | 0.026 | 0.080 | 0.145 | 0.019 | 226 | 2.57 |
| 3.6 | 0.013 | 0.816 | 0.023 | 0.075 | 0.190 | 0.016 | 235 | 2.58 |
| 3.8 | 0.010 | 0.639 | 0.015 | 0.050 | 0.218 | 0.010 | 211 | 2.16 |
| 4.0 | 0.007 | 0.484 | 0.011 | 0.026 | 0.203 | 0.006 | 176 | 1.65 |
| 4.2 | 0.005 | 0.438 | 0.010 | 0.014 | 0.195 | 0.004 | 150 | 1.32 |
| 4.4 | 0.004 | 0.411 | 0.009 | 0.010 | 0.193 | 0.003 | 136 | 1.15 |
| 4.6 | 0.003 | 0.339 | 0.009 | 0.008 | 0.170 | 0.003 | 133 | 1.14 |
| 4.8 | 0.004 | 0.390 | 0.011 | 0.018 | 0.199 | 0.005 | 146 | 1.3 |
| 5.0 | 0.005 | 0.512 | 0.015 | 0.032 | 0.244 | 0.007 | 160 | 1.46 |
| 5.2 | 0.003 | 0.433 | 0.013 | 0.030 | 0.206 | 0.006 | 156 | 1.45 |
| 5.4 | 0.002 | 0.386 | 0.012 | 0.023 | 0.205 | 0.004 | 142 | 1.35 |
| 5.6 | 0.002 | 0.346 | 0.015 | 0.016 | 0.179 | 0.003 | 126 | 1.33 |
| 5.8 | 0.001 | 0.276 | 0.022 | 0.010 | 0.125 | 0.001 | 116 | 1.46 |
| 6.0 | 0.001 | 0.325 | 0.036 | 0.011 | 0.145 | 0.001 | 109 | 1.6 |
| 6.2 | 0.001 | 0.253 | 0.035 | 0.009 | 0.105 | 0.001 | 87.1 | 1.42 |
| 6.4 | 0.000 | 0.102 | 0.017 | 0.004 | 0.037 | 0.000 | 50.4 | 0.89 |
| 6.6 | 0.000 | 0.015 | 0.003 | 0.001 | 0.004 | 0.000 | 19.3 | 0.365 |
| 6.8 | 0.000 | 0.001 | 0.000 | 0.000 | 0.000 | 0.000 | 4.65 | 0.0928 |
| 21.4 | 0.002 | 0.000 | 0.000 | 0.000 | 0.000 | 0.000 | 86.2 | 1.82 |
| 21.6 | 0.072 | 0.001 | 0.001 | 0.003 | 0.004 | 0.001 | 351 | 7.4 |
| 21.8 | 0.502 | 0.004 | 0.005 | 0.023 | 0.028 | 0.010 | 863 | 18.3 |
| 22.0 | 1.087 | 0.008 | 0.015 | 0.049 | 0.055 | 0.023 | 1330 | 28.2 |
| 22.2 | 1.074 | 0.008 | 0.018 | 0.048 | 0.050 | 0.023 | 1330 | 28.1 |
| 22.4 | 0.469 | 0.003 | 0.010 | 0.020 | 0.019 | 0.011 | 878 | 18.6 |
| 22.6 | 0.092 | 0.001 | 0.002 | 0.004 | 0.003 | 0.002 | 532 | 11.3 |
| 22.8 | 0.237 | 0.000 | 0.000 | 0.007 | 0.008 | 0.004 | 671 | 14.2 |
| 23.0 | 0.912 | 0.002 | 0.002 | 0.028 | 0.032 | 0.013 | 1070 | 22.6 |
| 23.2 | 0.917 | 0.002 | 0.010 | 0.025 | 0.030 | 0.012 | 1190 | 25.4 |
| 23.4 | 0.577 | 0.001 | 0.020 | 0.011 | 0.014 | 0.005 | 967 | 20.8 |
| 23.6 | 0.407 | 0.001 | 0.022 | 0.005 | 0.006 | 0.002 | 642 | 13.9 |
| 23.8 | 0.185 | 0.001 | 0.012 | 0.002 | 0.002 | 0.001 | 348 | 7.61 |
| 24.0 | 0.033 | 0.000 | 0.002 | 0.000 | 0.000 | 0.000 | 137 | 3 |
| 24.2 | 0.002 | 0.000 | 0.000 | 0.000 | 0.000 | 0.000 | 35.1 | 0.775 |

The peaks at 1.5 keV are below. A peak's place in LAK is the energy that has the same share of the electrons above it.

| Phase | Binding energy (eV) | In LAK (eV) | Height (b/eV per atom) | Made of |
| --- | --- | --- | --- | --- |
| MnF4 | 0.5 ± <0.1 | 0.5 | 135 | Mn d 62%, F p 36% |
| MnF4 | 2.1 ± 0.1 | 2.0 | 168 | F p 80%, Mn d 13% |
| MnF4 | 3.5 ± 0.1 | 3.4 | 235 | F p 48%, Mn d 20%, Mn p 17% |
| MnF4 | 5.1 ± 0.1 | 5.0 | 160 | F p 41%, Mn d 39%, Mn p 10% |
| MnF4 | 22.1 ± 0.5 | 22.6 | 1400 | F s 97% |
| MnF4 | 23.2 ± 0.5 | 23.7 | 1190 | F s 98% |

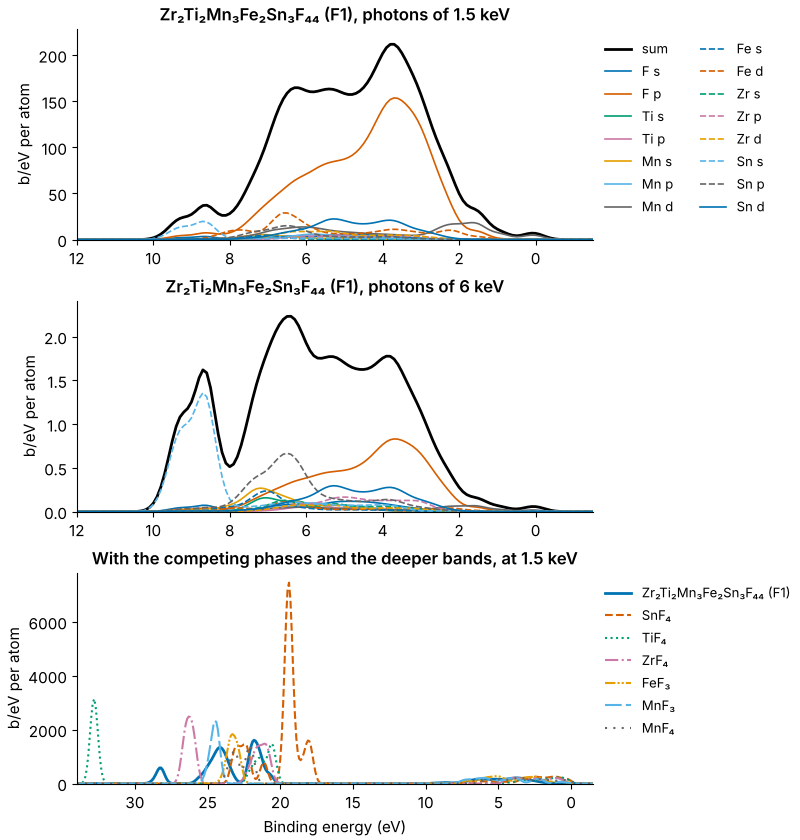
The valence photoemission of Zr2Ti2Mn3Fe2Sn3F44 (F1) in r²SCAN without spin–orbit coupling, by orbital at two photon energies, and beside its competing phases. Each crystal's energies are counted from its own valence top, or Fermi level if it has no gap, and lines are drawn 0.6 eV wide. The first two panels are scaled to the upper band, so a deeper peak may run off them.

### Wall times

Each is the whole time from the start to the converged result. Like runs can differ several times over from one machine to another.

```
VASP, r²SCAN, valence states, Zr2Ti2Mn3Fe2Sn3F44 (F1-6), 56 atoms, 500 eV, 6×5×3 k-points: 128.7 min on 60 virtual CPU cores (AMD EPYC)
VASP, LAK, valence states, Zr2Ti2Mn3Fe2Sn3F44 (F1-6), 56 atoms, 500 eV, 6×5×3 k-points: 67.1 min on 60 virtual CPU cores (AMD EPYC)
VASP, r²SCAN, valence states, Zr2Ti2Mn3Fe2Sn3F44 (F1-1), 56 atoms, 500 eV, 6×5×3 k-points: 51.5 min on 60 virtual CPU cores (AMD EPYC)
VASP, LAK, valence states, Zr2Ti2Mn3Fe2Sn3F44 (F1-1), 56 atoms, 500 eV, 6×5×3 k-points: 98.4 min on 60 virtual CPU cores (Intel(R) Xeon(R) Processor)
VASP, r²SCAN, valence states, SnF4, 5 atoms, 500 eV, 8×8×7 k-points: 0.70 min on 16 virtual CPU cores (AMD EPYC)
VASP, LAK, valence states, SnF4, 5 atoms, 500 eV, 8×8×7 k-points: 0.68 min on 16 virtual CPU cores (AMD EPYC)
VASP, r²SCAN, valence states, TiF4, 60 atoms, 500 eV, 7×3×2 k-points: 16.5 min on 16 virtual CPU cores (AMD EPYC)
VASP, LAK, valence states, TiF4, 60 atoms, 500 eV, 7×3×2 k-points: 41.3 min on 16 virtual CPU cores (AMD EPYC)
VASP, r²SCAN, valence states, ZrF4, 40 atoms, 500 eV, 4×4×4 k-points: 8.7 min on 16 virtual CPU cores (AMD EPYC)
VASP, LAK, valence states, ZrF4, 40 atoms, 500 eV, 4×4×4 k-points: 10.2 min on 16 virtual CPU cores (AMD EPYC)
VASP, r²SCAN, valence states, FeF3, 8 atoms, 500 eV, 7×7×6 k-points: 3.6 min on 16 virtual CPU cores (Intel(R) Xeon(R) Processor)
VASP, LAK, valence states, FeF3, 8 atoms, 500 eV, 7×7×6 k-points: 4.1 min on 16 virtual CPU cores (AMD EPYC)
VASP, r²SCAN, valence states, MnF3, 8 atoms, 500 eV, 7×7×6 k-points: 5.3 min on 16 virtual CPU cores (AMD EPYC)
VASP, LAK, valence states, MnF3, 8 atoms, 500 eV, 7×7×6 k-points: 5.0 min on 16 virtual CPU cores (AMD EPYC)
VASP, r²SCAN, valence states, MnF4, 40 atoms, 500 eV, 5×3×3 k-points: 33.4 min on 16 virtual CPU cores (Intel(R) Xeon(R) Processor @ 2.80GHz)
VASP, LAK, valence states, MnF4, 40 atoms, 500 eV, 5×3×3 k-points: 25.1 min on 16 virtual CPU cores (Intel(R) Xeon(R) Processor)
```

